# Simulated properties of DyZnBi2Cl11, polymorph S70

The nominal charges in DyZnBi2Cl11 are Dy +3, Zn +2, Bi +3 and Cl -1. A structure search gave the polymorphs and their orderings their names. “The learned potential” is the interatomic potential of that search. Our DFT code, like VASP, is a plane-wave DFT code. r²SCAN+EpsX is a hybrid whose share of exact exchange is set by the crystal's calculated ε∞. These logs supplement a report on the compound, whose other calculations supply the inputs that aren't derived here.

S70, an ordered state, as relaxed in r²SCAN+rVV10 with no U, in fractional coordinates:
P1; a 3.844, b 12.100, c 16.705, α 86.1, β 90.0, γ 89.9
Dy 0.062 0.857 0.705
Dy 0.561 0.842 0.954
Zn 0.557 0.345 0.731
Zn 0.561 0.326 0.506
Bi 0.059 0.851 0.206
Bi 0.562 0.812 0.459
Bi 0.578 0.347 0.239
Bi 0.052 0.346 0.967
Cl 0.061 0.935 0.545
Cl 0.066 0.216 0.310
Cl 0.560 0.455 0.837
Cl 0.561 0.008 0.694
Cl 0.061 0.935 0.360
Cl 0.562 0.741 0.112
Cl 0.062 0.654 0.469
Cl 0.058 0.241 0.747
Cl 0.560 0.442 0.609
Cl 0.562 0.725 0.304
Cl 0.062 0.223 0.521
Cl 0.061 0.950 0.041
Cl 0.559 0.191 0.943
Cl 0.566 0.430 0.386
Cl 0.561 0.009 0.199
Cl 0.061 0.953 0.857
Cl 0.562 0.735 0.625
Cl 0.062 0.690 0.959
Cl 0.058 0.247 0.113
Cl 0.558 0.465 0.040
Cl 0.562 0.752 0.803
Cl 0.065 0.505 0.217
Dy has 8 Cl at 2.65–2.86 Å; Zn has 4 Cl at 2.28–2.31 Å; Bi has 7 or 8 Cl at 2.64–3.20 Å.
By those neighbours, the Dy polyhedra share edges and faces with one another and form chains; the Zn polyhedra share corners with one another and form chains; the Bi polyhedra share corners, edges and faces with one another and form chains. All the bonds between cations and anions together form sheets.

A calculation below may use another cell or other axes, or relax the structure again.

## Magnetism of DyZnBi2Cl11, polymorph S70

These runs look for the magnetic ground state. They fix a Hubbard U, try several fillings of the open shells, and go on to compare spin orders where there are any to compare.

Starting structure, polymorph S70, as r²SCAN+rVV10 relaxed it
atoms  volume (Å³ an atom)
30     25.842

Our DFT code, linear response in r²SCAN+U, polymorph S70, in a first state, with U in = Dy 4.0 eV, cell repeated 2×1×1
Crystal: 60 atoms, lattice volume = 1550.546 Å³
The response gave no U.

Mean energy of the shell's filled levels (eV), polymorph S70, and the U at which r²SCAN+U meets HSE06: U in + (HSE06 − at U in) / (at U in + 1 − at U in)
element  measured from                       HSE06   at U in  at U in + 1  U (eV)
Dy       the mean of the filled Cl p levels  -3.224  -3.405   -3.985       3.69

Our DFT code, linear response in r²SCAN+U, polymorph S70, in the lowest state of the search below, with U in = Dy 3.69 eV, cell repeated 2×1×1
Crystal: 60 atoms, lattice volume = 1550.546 Å³
Dy (atom 24 and its equivalents): n₀ = 9.0174, χ₀ = -0.0254 eV⁻¹, χ = -0.0248 eV⁻¹, U = 0.915 eV
Dy (atom 25 and its equivalents): n₀ = 9.0175, χ₀ = -0.0254 eV⁻¹, χ = -0.0248 eV⁻¹, U = 0.908 eV

Mean energy of the shell's filled levels (eV), polymorph S70, and the U at which r²SCAN+U meets HSE06: U in + (HSE06 − at U in) / (at U in + 1 − at U in)
element  measured from                       HSE06   at U in  at U in + 1  U (eV)
Dy       the mean of the filled Cl p levels  -3.213  -3.249   -3.827       3.63

U by element, polymorph S70. The U used comes from the state before the last search, as the mean over that element's sites, and the last column is how far it moves when recalculated in that search's lowest state
element  U used (eV)  from              change (eV)
Dy       3.69         matched to HSE06  -0.06

Occupation-matrix control in r²SCAN+U, polymorph S70, Dy with 9 electrons: 37 of 37 starts converged (its two orbital bases give 37 distinct high-spin fillings), and the lowest 10 are listed.

start                                                                 above lowest (eV an ion)  gap (eV)  moments (μB)
↑ z3 xz2 yz2 z(x2-y2) xyz x(x2-3y2) y(3x2-y2), ↓ xz2 yz2              0.0000                    2.94      Dy +4.99,+4.99
↑ x3 y3 z3 x(y2-z2) y(z2-x2) z(x2-y2) xyz, ↓ x(y2-z2) y(z2-x2)        0.0184                    2.83      Dy +4.99,+4.99
↑ z3 xz2 yz2 z(x2-y2) xyz x(x2-3y2) y(3x2-y2), ↓ x(x2-3y2) y(3x2-y2)  0.0187                    2.90      Dy +4.99,+4.99
↑ x3 y3 z3 x(y2-z2) y(z2-x2) z(x2-y2) xyz, ↓ z(x2-y2) xyz             0.0221                    2.92      Dy +4.99,+4.99
↑ z3 xz2 yz2 z(x2-y2) xyz x(x2-3y2) y(3x2-y2), ↓ z3 y(3x2-y2)         0.0457                    2.84      Dy +5.00,+5.00
↑ z3 xz2 yz2 z(x2-y2) xyz x(x2-3y2) y(3x2-y2), ↓ z3 x(x2-3y2)         0.0461                    2.84      Dy +5.00,+5.00
↑ x3 y3 z3 x(y2-z2) y(z2-x2) z(x2-y2) xyz, ↓ z3 x(y2-z2)              0.0475                    2.85      Dy +5.00,+5.00
↑ x3 y3 z3 x(y2-z2) y(z2-x2) z(x2-y2) xyz, ↓ z3 y(z2-x2)              0.0475                    2.85      Dy +5.00,+5.00
↑ z3 xz2 yz2 z(x2-y2) xyz x(x2-3y2) y(3x2-y2), ↓ xz2 z(x2-y2)         0.0619                    2.79      Dy +5.00,+5.00
↑ z3 xz2 yz2 z(x2-y2) xyz x(x2-3y2) y(3x2-y2), ↓ yz2 z(x2-y2)         0.0619                    2.80      Dy +5.00,+5.00

The routes to the ground state at that U, polymorph S70. Each is named for its start, which the run is free to leave. The fillings tried have the nominal charge's count of electrons, or one within an electron of it. Where none of them beat the state that the search began with, an element's lowest filling is that state's
route                          E (eV)         gap (eV)  moments (μB)
lowest of all                  -101415.33483  2.94      Dy +4.99,+4.99
each element's lowest filling  -101415.33483  2.942     Dy +4.99,+4.99
Our code's search              -101415.29844  2.894     Dy +4.99,-4.99
U-ramping                      not converged            none

Unlike fillings after relaxation of the cell and atoms in r²SCAN+U+D4, polymorph S70. The spin orders are calculated on filling 2
state      atoms  volume (Å³ an atom)  space group  E (eV)         gap (eV)  moments (μB)
filling 1  30     26.362               Pm           -101418.20878  2.904     Dy +4.99,+4.99
filling 2  30     26.362               Pm           -101418.20879  2.904     Dy +4.99,+4.99

The primitive cell to which the supercells and wavevectors below refer, and its spins, polymorph S70
a =   3.8480   0.0004   0.0036  (Å; length 3.848)
b =  -0.0021  12.2641  -0.0173  (Å; length 12.264)
c =  -0.0207  -1.0903  16.7597  (Å; length 16.795)
element  fractional position   moment (μB)
Dy       0.9392 0.1452 0.7045  +4.99
Dy       0.4393 0.1576 0.9538  +4.99

Collinear spin orders in r²SCAN+U, polymorph S70, with the occupation matrices held (which in tests changed such energies by up to about a third): the lowest 14 of 28, each against parallel spins in its own supercell (rows of the matrix on the primitive cell)
supercell    spins   above parallel (meV a primitive cell)  gap (eV)
100/030/001  uuuudd  -0.000                                 2.79
100/020/001  uudd    0.001                                  2.79
100/010/003  uuuudd  0.001                                  2.82
100/010/002  uudd    0.002                                  2.79
100/011/002  uudd    0.002                                  2.81
100/012/003  uuuddd  0.074                                  2.82
100/012/003  uududd  0.075                                  2.82
300/010/001  uududd  0.128                                  2.79
101/011/003  uududd  0.130                                  2.80
101/010/003  uududd  0.130                                  2.80
101/011/003  uuduud  0.131                                  2.79
101/011/003  uuuudd  0.132                                  2.79
100/012/003  uuuddu  0.147                                  2.82
100/012/003  uuduud  0.147                                  2.82

The order that is called the lowest from here on, polymorph S70
uu in 100/010/001
It lies 0.000 meV a primitive cell above uuuudd in 100/030/001, and is taken because a near-tie goes to the earlier supercell in a fixed list, and to parallel spins.

Heisenberg fit, E = −Σ J s·s′ over pairs of unit spins within 13.5 Å, polymorph S70: 28 orders, rms energy 0.164 meV, rms miss of an order that is left out 0.003 meV
pair   distance (Å)  pairs a cell  J (meV)         error (meV)
Dy–Dy  3.85–3.85     2             0.025           0.001
Dy–Dy  4.60–4.60     2             0.057           0.001
Dy–Dy  7.13–7.13     2             -0.002          0.001
Dy–Dy  7.70–7.70     2             -0.003          0.001
Dy–Dy  10.49–10.49   2             not determined
Dy–Dy  11.54–11.54   2             not determined
Dy–Dy  12.26–12.26   2             not determined
Dy–Dy  12.76–12.76   2             not determined
Dy–Dy  12.85–12.85   4             -0.000          0.000
Dy–Dy  12.98–12.98   2             not determined
Dy–Dy  13.22–13.22   2             not determined

Our DFT code, HSE06, polymorph S70, the lowest order, run in supercell 100/010/002
Crystal: 60 atoms, lattice volume = 1581.716 Å³
Magnetization: 20.0000 μB (288.0000 up, 268.0000 down)
Absolute magnetization: 20.2544 μB (∫|ρ↑−ρ↓|, with the PAW one-centre terms)
E sigma→0 (E₀):  -202512.041616 eV

Our DFT code, HSE06, polymorph S70, a rival (uudd in 100/010/002), run in supercell 100/010/002
Crystal: 60 atoms, lattice volume = 1581.716 Å³
Magnetization: 0.0000 μB (278.0000 up, 278.0000 down)
Absolute magnetization: 20.2545 μB (∫|ρ↑−ρ↓|, with the PAW one-centre terms)
E sigma→0 (E₀):  -202512.041616 eV

That rival above the lowest order, polymorph S70. It is the closest among the orders that fit one supercell with the lowest, kept their moments before the hybrid and differ from it in the fitted pairs' alignments. The hybrid's difference is rounded to a hundredth of a meV
functional  meV a primitive cell
r²SCAN+U    0.002
HSE06       0.000
other orders that lie below that rival in r²SCAN+U and weren't run in HSE06: 3, the nearest within 0.000 meV of the lowest

Classical Monte Carlo on the fitted couplings, without anisotropy, polymorph S70. Those that aren't determined keep the damped fit's own values. The order parameter m is the root of the spins' share in their strongest wavevector, and the other columns are the largest cell's. χ is from the net moment's mean square with nothing subtracted, so in a cell with a net moment it grows with the cell
T (K)   m, 448 spins  m, 960 spins  m, 3600 spins  C (k_B a spin)  χ (μB/T a spin)  net moment / saturation  wavevector
0.0134  0.733         0.620         0.669          1.06            6.7e+05          0.669                    0 0 0
0.0178  0.772         0.628         0.599          0.87            4.06e+05         0.599                    0 0 0
0.0237  0.633         0.582         0.451          1.00            3.94e+04         0.212                    0 0.2 0
0.0314  0.591         0.591         0.422          0.91            6.1e+04          0.308                    0 0.2 0
0.0417  0.529         0.478         0.377          1.05            2.27e+04         0.212                    0 0.1 0
0.0553  0.491         0.417         0.284          0.97            3.13e+03         0.085                    0 0.2 0
0.0734  0.435         0.419         0.243          1.02            3.71e+03         0.111                    0 0.2 0
0.0974  0.410         0.307         0.200          1.21            3.68e+03         0.124                    0 0.5 0.167

Peaks in that Monte Carlo, polymorph S70
spins  peak of m's variance (K)  maximum of smoothed C (K)  its height (k_B a spin)
448    0.02                      0.048                      1.15
960    0.02                      0.172                      1.15
3600   0.04                      0.198                      1.13
peak of m's variance for 8 sets of couplings drawn from the fit's errors, each cooled through half as many temperatures, 448 spins (K): 0.09, 0.05, 0.1, 0.02, 0.09, 0.03, 0.1, 0.07
their standard deviation (K): 0.03
m at the lowest temperature (0.0134 K), from the smallest cell to the largest: 0.733, 0.620, 0.669
the largest cell's strongest wavevector at the 16 temperatures below the peak: 0 0.2 0 at 8; 0 0 0 at 6; 0 0.1 0 at 2
its highest m there: 0.702

The lowest order after its own relaxation in r²SCAN+U+D4, polymorph S70
state         atoms  volume (Å³ an atom)  space group  E (eV)         gap (eV)  moments (μB)
lowest order  30     26.362               Pm           -101418.20879  2.904     Dy +4.99,+4.99



Our DFT code, the run with spin–orbit coupling, polymorph S70. Fully relativistic potentials give this energy a zero of its own.
r²SCAN+U gives a shell that isn't half full too little orbital moment, in an f shell by several times, so its orbital and total moments here are unreliable
Magnetization: |M| = 9.9073 μB,  M = (+9.9073, +0.0001, +0.0006) μB
E sigma→0 (E₀):  -101225.805058 eV
--- Hubbard shell moments (per corrected site; Tr N in electrons; μ in μ_B) ---
  shell 0 (Dy): Tr N=9.0077  μ_S=(+4.8825, +0.0000, -0.0000)  μ_L=(+0.8645, +0.0013, +0.0004)  μ=(+5.7470, +0.0013, +0.0004)
  shell 1 (Dy): Tr N=9.0182  μ_S=(+4.8704, +0.0001, +0.0006)  μ_L=(+0.9218, +0.0006, +0.0082)  μ=(+5.7922, +0.0006, +0.0089)

Our DFT code, high-frequency dielectric tensor by linear response in HSE06, polymorph S70, and the hybrid's share of exact exchange
  4.179   -0.001    0.001
 -0.001    3.006   -0.063
  0.001   -0.063    3.890
3 / trace = 3 / 11.075 = 0.271
Our DFT code warned that the k-mesh looks too coarse for this response.

On the structure relaxed in r2SCAN+EpsX+D4, polymorph S70 (30 atoms, P1, 26.04 Å³ an atom). The gaps are between the points of a coarse k-mesh, and so are upper limits
method and order              E (eV)         gap (eV)  net moment (μB)  moments (μB)
r2SCAN+EpsX+D4, lowest order  -101394.11236  5.38      10.0             Dy +5.00,+5.00
HSE06+D4, lowest order        -101262.68395  4.244     10.0             Dy +4.98,+4.99

The lowest order's own cell after that relaxation, and its moments over 0.3 μB, polymorph S70
a =   3.8558   0.0009   0.0035  (Å; length 3.856)
b =  -0.0006  12.1509  -0.0240  (Å; length 12.151)
c =  -0.0211  -1.0896  16.6757  (Å; length 16.711)
element  fractional position   moment (μB)
Dy       0.9393 0.1449 0.7041  +5.00
Dy       0.4396 0.1580 0.9540  +5.00

### Limits

An order is the lowest only among the collinear ones that were tried, and on the one state of the open shells that they started from. Any temperature is for classical spins with fitted couplings. For an open f shell that isn't half filled, those leave out the shell's large anisotropy, and the temperature is no prediction.

## Thermal expansion and heat capacity of polymorph S70

The phonons here are calculated in the learned interatomic potential that was used for the structure search.

A harmonic crystal doesn't expand. A real one does because its frequencies change with strain, so that straining it can lower the phonons' free energy at the cost of some elastic energy. Two routes are taken. The first expands to first order about the static structure, which gives every direction. The second finds the least of the free energy over several volumes, which also gives the bulk modulus against temperature, but it keeps the static shape of the cell at each volume. Neither includes the change of frequency that the phonons' own amplitudes bring.

### Polymorph S70

The structure (P1, 30 atoms) was taken from DFT and relaxed again in the learned potential, since phonons need a structure at rest in the forces that are used. Its volume went from 25.842 to 25.925 Å³ per atom, a change of 0.3%, and the furthest that an atom moved within the cell was 0.338 Å. The conventional cell is then a = 3.878, b = 12.007 and c = 16.734 Å, with α = 86.5°, β = 89.9° and γ = 90.0°.

The force constants come from moving each of the 30 atoms of the primitive cell by ±0.02 Å along three axes, in a supercell of 1560 atoms whose shortest repeat is 36.2 Å. On a mesh of 20×6×4 wave vectors, which avoids Γ, the frequencies reach 9.37 THz and average 4.67 THz. As interpolated, the lowest is imaginary, at 0.24i THz, and the 0.06% of the modes that are imaginary or under 0.1 THz are left out of every sum.

The softest interpolated modes were calculated again in supercells that hold their wave vectors, which are given in the conventional cell's reciprocal axes.

| q | Atoms in the supercell | Lowest mode as interpolated (THz) | Calculated directly (THz) |
| --- | --- | --- | --- |
| (0, 1/10, 1/10) | 300 | 0.25i | 0.15 |
| (0, −1/2, 0) | 60 | 0.26i | 0.25 |

The mesh's modes are spread as follows, per atom of the crystal. Each mode is divided among the elements by their shares of its kinetic energy.

| Frequency (THz) | All | Cl | Zn | Dy | Bi |
| --- | --- | --- | --- | --- | --- |
| 0.00 to 0.31 | 0.0035 | 0.0013 | 0.0003 | 0.0004 | 0.0015 |
| 0.31 to 0.62 | 0.0190 | 0.0068 | 0.0014 | 0.0023 | 0.0086 |
| 0.62 to 0.94 | 0.0821 | 0.0205 | 0.0039 | 0.0067 | 0.0510 |
| 0.94 to 1.25 | 0.1415 | 0.0330 | 0.0061 | 0.0099 | 0.0925 |
| 1.25 to 1.56 | 0.0983 | 0.0331 | 0.0139 | 0.0120 | 0.0394 |
| 1.56 to 1.87 | 0.1428 | 0.0518 | 0.0200 | 0.0336 | 0.0374 |
| 1.87 to 2.19 | 0.0974 | 0.0477 | 0.0177 | 0.0104 | 0.0216 |
| 2.19 to 2.50 | 0.1185 | 0.0688 | 0.0132 | 0.0128 | 0.0236 |
| 2.50 to 2.81 | 0.1208 | 0.0746 | 0.0097 | 0.0138 | 0.0227 |
| 2.81 to 3.12 | 0.1313 | 0.0891 | 0.0097 | 0.0122 | 0.0203 |
| 3.12 to 3.43 | 0.1236 | 0.0851 | 0.0097 | 0.0152 | 0.0137 |
| 3.43 to 3.75 | 0.1292 | 0.1012 | 0.0066 | 0.0142 | 0.0072 |
| 3.75 to 4.06 | 0.1169 | 0.0992 | 0.0066 | 0.0053 | 0.0059 |
| 4.06 to 4.37 | 0.1536 | 0.1341 | 0.0072 | 0.0065 | 0.0059 |
| 4.37 to 4.68 | 0.1064 | 0.0968 | 0.0022 | 0.0040 | 0.0034 |
| 4.68 to 5.00 | 0.1176 | 0.1085 | 0.0006 | 0.0039 | 0.0046 |
| 5.00 to 5.31 | 0.1108 | 0.1014 | 0.0004 | 0.0050 | 0.0040 |
| 5.31 to 5.62 | 0.0899 | 0.0841 | 0.0001 | 0.0032 | 0.0025 |
| 5.62 to 5.93 | 0.0956 | 0.0900 | 0.0012 | 0.0019 | 0.0024 |
| 5.93 to 6.24 | 0.0668 | 0.0624 | 0.0002 | 0.0031 | 0.0010 |
| 6.24 to 6.56 | 0.0979 | 0.0912 | 0.0002 | 0.0050 | 0.0014 |
| 6.56 to 6.87 | 0.0860 | 0.0800 | 0.0005 | 0.0035 | 0.0020 |
| 6.87 to 7.18 | 0.1028 | 0.0939 | 0.0026 | 0.0024 | 0.0038 |
| 7.18 to 7.49 | 0.1082 | 0.0920 | 0.0090 | 0.0055 | 0.0016 |
| 7.49 to 7.81 | 0.1232 | 0.1039 | 0.0124 | 0.0036 | 0.0033 |
| 7.81 to 8.12 | 0.1181 | 0.0985 | 0.0141 | 0.0012 | 0.0043 |
| 8.12 to 8.43 | 0.0997 | 0.0860 | 0.0069 | 0.0009 | 0.0059 |
| 8.43 to 8.74 | 0.0981 | 0.0841 | 0.0084 | 0.0008 | 0.0048 |
| 8.74 to 9.05 | 0.0607 | 0.0513 | 0.0065 | 0.0002 | 0.0027 |
| 9.05 to 9.37 | 0.0386 | 0.0294 | 0.0087 | 0.0001 | 0.0004 |

#### Heat capacity and entropy

With x = hν/kT, a mode adds k·x²eˣ/(eˣ − 1)² to the heat capacity, k[x/(eˣ − 1) − ln(1 − e⁻ˣ)] to the entropy, and hν/2 + kT ln(1 − e⁻ˣ) to the free energy. These are averaged over the mesh, and given per atom. The mean square frequency is 27.74 THz², which corresponds to a Debye temperature of (h/k)·√(5⟨ν²⟩/3) = 326 K.

| T (K) | Free energy (meV) | Energy (meV) | Entropy (k) | Cv (k) | Cv (J/(g K)) |
| --- | --- | --- | --- | --- | --- |
| 0 | 28.96 | 28.96 | 0.0000 | 0.0000 | 0.0000 |
| 30 | 28.69 | 29.50 | 0.3107 | 0.5526 | 0.0665 |
| 40 | 28.34 | 30.08 | 0.5049 | 0.8091 | 0.0974 |
| 50 | 27.82 | 30.89 | 0.7122 | 1.0561 | 0.1272 |
| 75 | 25.71 | 33.76 | 1.2461 | 1.5904 | 0.1915 |
| 100 | 22.47 | 37.64 | 1.7604 | 1.9805 | 0.2385 |
| 125 | 18.16 | 42.21 | 2.2330 | 2.2482 | 0.2707 |
| 150 | 12.88 | 47.26 | 2.6601 | 2.4309 | 0.2927 |
| 200 | −0.22 | 58.26 | 3.3927 | 2.6482 | 0.3189 |
| 250 | −16.18 | 69.94 | 3.9973 | 2.7638 | 0.3328 |
| 300 | −34.53 | 82.01 | 4.5077 | 2.8312 | 0.3409 |
| 350 | −54.92 | 94.30 | 4.9475 | 2.8735 | 0.3460 |
| 400 | −77.08 | 106.75 | 5.3332 | 2.9018 | 0.3494 |
| 450 | −100.82 | 119.29 | 5.6762 | 2.9214 | 0.3518 |
| 500 | −125.95 | 131.91 | 5.9848 | 2.9357 | 0.3535 |
| 600 | −179.90 | 157.30 | 6.5218 | 2.9545 | 0.3557 |
| 700 | −238.12 | 182.81 | 6.9782 | 2.9660 | 0.3571 |
| 800 | −300.00 | 208.41 | 7.3748 | 2.9735 | 0.3580 |
| 900 | −365.09 | 234.05 | 7.7253 | 2.9786 | 0.3586 |
| 1000 | −433.04 | 259.74 | 8.0393 | 2.9823 | 0.3591 |

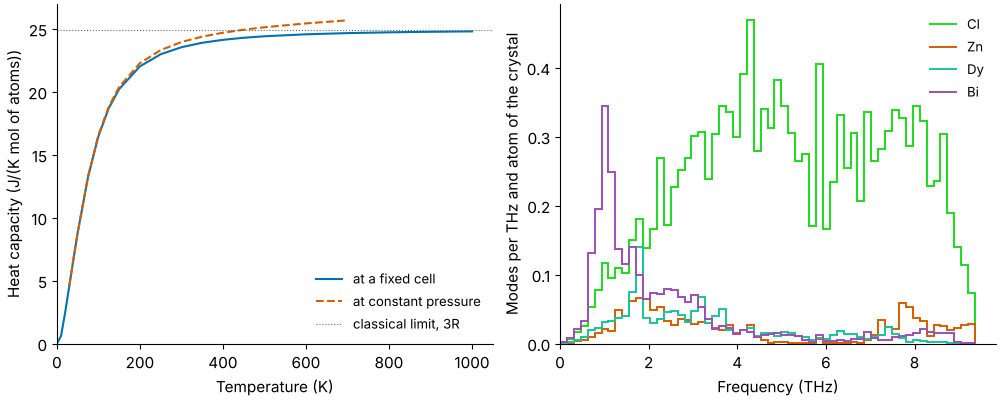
The lattice's heat capacity in S70 (left), and the density of the phonons from which it comes, divided among the elements by their shares of each mode's kinetic energy (right). The curve at constant pressure ends before the strain from warming passes 1.7% in the mean or 3% in one direction.

#### Stiffness

The cell was strained by ±0.6% in each of the six Voigt directions, with shears as engineering strains, and its atoms were relaxed each time. x, y and z are the Cartesian axes in which the conventional cell's unit vectors are a = (−1.000, 0.000, 0.000), b = (0.000, −1.000, 0.000), c = (−0.002, −0.062, 0.998). Stresses are in GPa, and positive in tension.

| Strain | xx | yy | zz | yz | xz | xy | Energy (meV/atom) | Largest shift (Å) |
| --- | --- | --- | --- | --- | --- | --- | --- | --- |
| +xx | 0.308 | 0.054 | 0.061 | −0.004 | 0.001 | 0.001 | 0.150 | 0.024 |
| −xx | −0.319 | −0.056 | −0.060 | 0.004 | −0.001 | 0.000 | 0.154 | 0.026 |
| +yy | 0.052 | 0.127 | 0.030 | 0.001 | 0.001 | 0.000 | 0.065 | 0.016 |
| −yy | −0.057 | −0.141 | −0.034 | −0.001 | −0.001 | 0.000 | 0.067 | 0.016 |
| +zz | 0.060 | 0.032 | 0.337 | −0.021 | −0.004 | 0.003 | 0.165 | 0.027 |
| −zz | −0.060 | −0.032 | −0.362 | 0.023 | 0.003 | −0.002 | 0.174 | 0.027 |
| +yz | −0.004 | 0.000 | −0.023 | 0.013 | 0.000 | 0.001 | 0.006 | 0.017 |
| −yz | 0.003 | −0.002 | 0.022 | −0.014 | 0.000 | −0.001 | 0.009 | 0.016 |
| +xz | 0.000 | 0.000 | −0.004 | 0.000 | 0.096 | −0.008 | 0.049 | 0.011 |
| −xz | −0.002 | −0.001 | 0.003 | 0.000 | −0.096 | 0.008 | 0.049 | 0.011 |
| +xy | 0.000 | −0.001 | 0.002 | 0.001 | −0.008 | 0.035 | 0.019 | 0.016 |
| −xy | 0.000 | −0.001 | −0.002 | −0.001 | 0.008 | −0.035 | 0.019 | 0.016 |

Each column of the stiffness is the difference between two such stresses over 0.012. So C₁₁ = (0.308 − (−0.319))/0.012 = 52.2 GPa. Making the matrix symmetric and giving it the relaxed structure's symmetry changes no entry by more than 0.1 GPa.

| C (GPa) | xx | yy | zz | yz | xz | xy |
| --- | --- | --- | --- | --- | --- | --- |
| xx | 52.2 | 9.1 | 10.0 | −0.6 | 0.2 | 0.0 |
| yy | 9.1 | 22.4 | 5.4 | 0.2 | 0.1 | 0.0 |
| zz | 10.0 | 5.4 | 58.2 | −3.7 | −0.6 | 0.4 |
| yz | −0.6 | 0.2 | −3.7 | 2.2 | 0.0 | 0.1 |
| xz | 0.2 | 0.1 | −0.6 | 0.0 | 16.1 | −1.3 |
| xy | 0.0 | 0.0 | 0.4 | 0.1 | −1.3 | 5.8 |

Its least eigenvalue is 1.9 GPa, so it resists every strain. Its inverse is the compliance S, and one over the sum of S's upper left nine entries is the static bulk modulus under even pressure, 16.4 GPa.

#### Grüneisen parameters

The force constants were calculated again in each of the twelve strained cells. A mode with eigenvector e and angular frequency ω then has γᵢ = −⟨e|∂D/∂εᵢ|e⟩/(2ω²) = −∂ln ω/∂εᵢ, where D is the dynamical matrix, and its volume parameter is the mean of γ along x, y and z. The optical modes at Γ are these. Modes within 0.005 THz share their mean. No separate long-range electric term is added to the phonons, so the splitting of longitudinal from transverse optical modes is missing at Γ and rough near it.

| Mode | THz | Mostly | γ xx | γ yy | γ zz | γ volume |
| --- | --- | --- | --- | --- | --- | --- |
| 4 | 0.39 | Bi 40% | 2.89 | 10.34 | 2.00 | 5.08 |
| 5 | 0.59 | Bi 41% | 0.80 | 5.56 | 0.13 | 2.17 |
| 6 | 0.76 | Bi 47% | 1.21 | 2.51 | 1.72 | 1.82 |
| 7 | 0.79 | Bi 56% | −1.99 | 1.26 | −0.65 | −0.46 |
| 8 | 0.81 | Bi 50% | −1.06 | 1.28 | −0.09 | 0.04 |
| 9 | 0.89 | Cl 36% | −1.38 | 0.94 | −0.76 | −0.40 |
| 10 | 1.03 | Bi 83% | −4.96 | 0.48 | −5.75 | −3.41 |
| 11 | 1.17 | Bi 52% | 2.33 | 5.91 | 1.33 | 3.19 |
| 12 | 1.20 | Bi 41% | −1.54 | 0.84 | −1.30 | −0.67 |
| 13 | 1.26 | Bi 33% | 0.01 | 2.59 | 0.55 | 1.05 |
| 14 | 1.29 | Bi 44% | 0.95 | 3.74 | 0.72 | 1.80 |
| 15 | 1.42 | Cl 37% | 1.97 | 4.87 | 1.84 | 2.89 |
| 16 | 1.58 | Cl 46% | 0.06 | 0.07 | 0.87 | 0.33 |
| 17 | 1.59 | Cl 45% | 1.21 | 1.88 | 2.45 | 1.85 |
| 18 | 1.75 | Dy 35% | 1.11 | 1.65 | 1.04 | 1.26 |
| 19 | 1.80 | Bi 46% | 0.38 | 0.40 | 1.05 | 0.61 |
| 20 | 1.84 | Dy 51% | 0.47 | 1.04 | 0.24 | 0.59 |
| 21 | 2.11 | Cl 46% | 0.00 | 0.12 | 4.55 | 1.56 |
| 22 | 2.20 | Cl 67% | 0.43 | 1.00 | 1.96 | 1.13 |
| 23 | 2.33 | Cl 69% | −0.30 | 0.48 | 0.99 | 0.39 |
| 24 | 2.35 | Cl 55% | −0.14 | 0.23 | 2.45 | 0.85 |
| 25 | 2.43 | Cl 58% | 0.04 | 0.03 | 1.31 | 0.46 |
| 26 | 2.52 | Cl 80% | −1.18 | 0.41 | −0.18 | −0.32 |
| 27 | 2.64 | Cl 72% | −0.78 | −0.08 | −0.20 | −0.35 |
| 28 | 2.80 | Cl 83% | 0.38 | 0.94 | −0.34 | 0.33 |
| 29 | 2.86 | Cl 84% | −1.42 | 0.16 | −0.11 | −0.46 |
| 30 | 3.07 | Cl 82% | −0.43 | 0.50 | 1.46 | 0.51 |
| 31 | 3.08 | Cl 74% | −0.62 | 0.33 | 2.54 | 0.75 |
| 32 | 3.17 | Cl 62% | −0.73 | 0.46 | 3.32 | 1.02 |
| 33 | 3.23 | Cl 86% | 0.25 | 0.58 | 1.28 | 0.70 |
| 34 | 3.37 | Cl 62% | 1.18 | 0.38 | 1.70 | 1.09 |
| 35 | 3.41 | Cl 87% | 1.42 | 0.84 | 4.08 | 2.12 |
| 36 | 3.63 | Cl 88% | −0.25 | 0.57 | 0.35 | 0.22 |
| 37 | 3.72 | Cl 86% | 0.89 | 0.55 | 1.89 | 1.11 |
| 38 | 3.76 | Cl 87% | 0.60 | 0.50 | 1.16 | 0.75 |
| 39 | 3.84 | Cl 82% | 0.28 | 0.59 | 1.16 | 0.68 |
| 40 | 3.89 | Cl 89% | 0.09 | 0.53 | 1.17 | 0.60 |
| 41 | 3.90 | Cl 88% | 0.54 | 0.58 | 1.35 | 0.82 |
| 42 | 4.06 | Cl 96% | 1.52 | 0.63 | 1.15 | 1.10 |
| 43 | 4.09 | Cl 84% | 0.50 | 0.75 | 1.47 | 0.91 |
| 44 | 4.34 | Cl 73% | 0.28 | 0.11 | 0.94 | 0.44 |
| 45 | 4.47 | Cl 91% | 2.29 | 0.76 | 1.60 | 1.55 |
| 46 | 4.49 | Cl 88% | 1.64 | 0.66 | 1.27 | 1.19 |
| 47 | 4.57 | Cl 94% | −0.06 | 0.53 | 1.12 | 0.53 |
| 48 | 4.78 | Cl 95% | 2.89 | 0.85 | 0.88 | 1.54 |
| 49 | 4.88 | Cl 95% | 2.52 | 0.65 | 2.65 | 1.94 |
| 50 | 4.91 | Cl 93% | 2.40 | 0.73 | 1.48 | 1.54 |
| 51 | 4.93 | Cl 92% | 1.09 | 0.40 | 2.43 | 1.31 |
| 52 | 5.00 | Cl 98% | 1.61 | 0.57 | 1.02 | 1.07 |
| 53 | 5.05 | Cl 96% | 1.54 | 0.55 | 2.40 | 1.50 |
| 54 | 5.18 | Cl 92% | 1.72 | 0.81 | 2.21 | 1.58 |
| 55 | 5.22 | Cl 95% | 1.07 | 0.61 | 1.40 | 1.03 |
| 56 | 5.36 | Cl 95% | 0.52 | 0.57 | 1.32 | 0.80 |
| 57 | 5.45 | Cl 98% | 1.20 | 0.60 | 0.86 | 0.88 |
| 58 | 5.60 | Cl 99% | 0.69 | 0.48 | 2.26 | 1.14 |
| 59 | 5.76 | Cl 92% | 0.04 | 0.27 | 1.67 | 0.66 |
| 60 | 5.84 | Cl 93% | 0.47 | 0.48 | 1.60 | 0.85 |
| 61 | 6.16 | Cl 95% | 1.12 | 0.26 | 0.87 | 0.75 |
| 62 | 6.23 | Cl 91% | 1.20 | 0.41 | 0.87 | 0.83 |
| 63 | 6.28 | Cl 93% | 0.94 | 0.30 | 1.41 | 0.88 |
| 64 | 6.40 | Cl 92% | 1.02 | 0.46 | 0.57 | 0.68 |
| 65 | 6.49 | Cl 92% | 0.68 | 0.37 | 0.83 | 0.63 |
| 66 | 6.58 | Cl 93% | 0.84 | 0.35 | 1.04 | 0.74 |
| 67 | 6.64 | Cl 86% | 0.61 | 0.33 | 0.18 | 0.38 |
| 68 | 6.83 | Cl 89% | −0.21 | 0.21 | −1.13 | −0.37 |
| 69 | 6.91 | Cl 93% | −0.02 | 0.16 | 0.43 | 0.19 |
| 70 | 7.05 | Cl 90% | −0.61 | 0.21 | −1.48 | −0.63 |
| 71 | 7.08 | Cl 89% | 1.44 | 0.31 | 0.38 | 0.71 |
| 72 | 7.30 | Cl 83% | 1.26 | 0.41 | 0.26 | 0.64 |
| 73 | 7.46 | Cl 86% | 0.88 | 0.03 | 0.55 | 0.49 |
| 74 | 7.52 | Cl 88% | 0.56 | 0.14 | 0.20 | 0.30 |
| 75 | 7.69 | Cl 76% | 1.38 | 0.46 | 0.34 | 0.72 |
| 76 | 7.73 | Cl 81% | 1.12 | 0.37 | 0.34 | 0.61 |
| 77 | 7.78 | Cl 90% | −0.43 | 0.19 | 0.07 | −0.06 |
| 78 | 7.82 | Cl 76% | 1.35 | 0.88 | 0.09 | 0.77 |
| 79 | 7.99 | Cl 83% | −0.30 | 0.26 | 0.17 | 0.04 |
| 80 | 8.03 | Cl 82% | −0.23 | 0.10 | 0.03 | −0.03 |
| 81 | 8.07 | Cl 88% | −0.56 | 0.04 | −0.47 | −0.33 |
| 82 | 8.18 | Cl 88% | −0.41 | 0.12 | 0.13 | −0.05 |
| 83 | 8.30 | Cl 95% | −0.08 | 0.10 | 0.75 | 0.26 |
| 84 | 8.37 | Cl 89% | −0.23 | 0.10 | 0.26 | 0.04 |
| 85 | 8.43 | Cl 71% | 0.02 | 0.18 | −0.13 | 0.03 |
| 86 | 8.66 | Cl 89% | 0.03 | 0.19 | 0.79 | 0.34 |
| 87 | 8.75 | Cl 88% | 0.04 | 0.18 | 0.85 | 0.36 |
| 88 | 8.81 | Cl 80% | −0.41 | 0.17 | 0.16 | −0.03 |
| 89 | 9.00 | Cl 83% | −0.09 | 0.16 | 1.01 | 0.36 |
| 90 | 9.25 | Cl 70% | 0.03 | 0.13 | 0.81 | 0.32 |

Over the whole mesh, with the branches numbered by frequency at each wave vector:

| Branch | Range (THz) | Mean γ | Its standard deviation | Heat capacity at 300 K (k) | Mostly |
| --- | --- | --- | --- | --- | --- |
| 1 | 0.24i to 0.90 | 2.81 | 1.84 | 0.953 | Bi 71% |
| 2 | 0.09i to 1.00 | 1.66 | 2.00 | 0.990 | Bi 65% |
| 3 | 0.23 to 1.07 | 1.55 | 0.86 | 0.998 | Bi 65% |
| 4 | 0.47 to 1.11 | 1.33 | 0.99 | 0.998 | Bi 66% |
| 5 | 0.59 to 1.17 | 1.33 | 0.87 | 0.998 | Bi 65% |
| 6 | 0.67 to 1.28 | 1.27 | 0.64 | 0.997 | Bi 67% |
| 7 | 0.79 to 1.57 | 1.08 | 0.79 | 0.996 | Bi 46% |
| 8 | 0.89 to 1.63 | 1.22 | 0.66 | 0.996 | Bi 49% |
| 9 | 0.93 to 1.76 | 1.11 | 0.92 | 0.996 | Cl 35% |
| 10 | 0.99 to 1.81 | 0.95 | 0.85 | 0.995 | Cl 34% |
| 11 | 1.04 to 1.93 | 1.15 | 0.70 | 0.995 | Cl 44% |
| 12 | 1.14 to 1.97 | 0.98 | 0.55 | 0.994 | Cl 41% |
| 13 | 1.21 to 2.04 | 0.74 | 0.57 | 0.994 | Cl 40% |
| 14 | 1.26 to 2.13 | 0.99 | 0.47 | 0.993 | Cl 47% |
| 15 | 1.33 to 2.22 | 0.96 | 0.50 | 0.992 | Cl 46% |
| 16 | 1.38 to 2.29 | 1.05 | 0.39 | 0.992 | Cl 51% |
| 17 | 1.58 to 2.32 | 1.10 | 0.29 | 0.991 | Cl 54% |
| 18 | 1.62 to 2.40 | 1.09 | 0.42 | 0.991 | Cl 44% |
| 19 | 1.72 to 2.54 | 1.06 | 0.33 | 0.990 | Cl 42% |
| 20 | 1.84 to 2.66 | 0.88 | 0.29 | 0.989 | Cl 44% |
| 21 | 1.95 to 2.71 | 1.05 | 0.35 | 0.988 | Cl 51% |
| 22 | 2.22 to 2.77 | 0.89 | 0.21 | 0.987 | Cl 63% |
| 23 | 2.31 to 2.83 | 0.67 | 0.46 | 0.986 | Cl 64% |
| 24 | 2.40 to 2.90 | 0.73 | 0.42 | 0.985 | Cl 65% |
| 25 | 2.47 to 3.00 | 0.85 | 0.44 | 0.984 | Cl 63% |
| 26 | 2.54 to 3.03 | 0.76 | 0.49 | 0.983 | Cl 70% |
| 27 | 2.67 to 3.08 | 0.97 | 0.37 | 0.982 | Cl 68% |
| 28 | 2.82 to 3.16 | 0.76 | 0.39 | 0.981 | Cl 69% |
| 29 | 2.91 to 3.22 | 0.90 | 0.39 | 0.980 | Cl 68% |
| 30 | 3.01 to 3.27 | 0.90 | 0.26 | 0.979 | Cl 70% |
| 31 | 3.09 to 3.33 | 0.96 | 0.20 | 0.978 | Cl 63% |
| 32 | 3.20 to 3.38 | 0.90 | 0.18 | 0.977 | Cl 72% |
| 33 | 3.26 to 3.53 | 0.97 | 0.28 | 0.975 | Cl 79% |
| 34 | 3.36 to 3.62 | 0.98 | 0.21 | 0.974 | Cl 77% |
| 35 | 3.44 to 3.70 | 1.13 | 0.28 | 0.973 | Cl 78% |
| 36 | 3.63 to 3.78 | 1.22 | 0.25 | 0.971 | Cl 78% |
| 37 | 3.69 to 3.86 | 1.15 | 0.36 | 0.970 | Cl 80% |
| 38 | 3.74 to 3.97 | 0.99 | 0.42 | 0.969 | Cl 84% |
| 39 | 3.77 to 4.04 | 1.41 | 0.56 | 0.968 | Cl 88% |
| 40 | 3.87 to 4.16 | 0.95 | 0.26 | 0.966 | Cl 86% |
| 41 | 3.93 to 4.21 | 1.16 | 0.26 | 0.965 | Cl 87% |
| 42 | 4.07 to 4.26 | 1.05 | 0.20 | 0.963 | Cl 87% |
| 43 | 4.11 to 4.33 | 1.16 | 0.26 | 0.962 | Cl 87% |
| 44 | 4.26 to 4.39 | 1.24 | 0.38 | 0.961 | Cl 88% |
| 45 | 4.33 to 4.48 | 1.31 | 0.31 | 0.960 | Cl 91% |
| 46 | 4.38 to 4.61 | 1.18 | 0.32 | 0.958 | Cl 90% |
| 47 | 4.51 to 4.74 | 0.96 | 0.30 | 0.956 | Cl 93% |
| 48 | 4.57 to 4.80 | 1.31 | 0.19 | 0.954 | Cl 89% |
| 49 | 4.63 to 4.90 | 1.47 | 0.18 | 0.953 | Cl 91% |
| 50 | 4.79 to 4.94 | 1.27 | 0.26 | 0.951 | Cl 93% |
| 51 | 4.85 to 5.02 | 1.33 | 0.18 | 0.950 | Cl 93% |
| 52 | 4.96 to 5.12 | 1.33 | 0.19 | 0.948 | Cl 92% |
| 53 | 5.05 to 5.20 | 1.18 | 0.14 | 0.946 | Cl 91% |
| 54 | 5.14 to 5.31 | 1.05 | 0.22 | 0.944 | Cl 91% |
| 55 | 5.22 to 5.51 | 1.12 | 0.15 | 0.941 | Cl 93% |
| 56 | 5.30 to 5.55 | 1.03 | 0.16 | 0.939 | Cl 93% |
| 57 | 5.40 to 5.66 | 0.99 | 0.15 | 0.937 | Cl 95% |
| 58 | 5.47 to 5.82 | 0.97 | 0.09 | 0.934 | Cl 96% |
| 59 | 5.77 to 5.88 | 0.88 | 0.08 | 0.931 | Cl 94% |
| 60 | 5.85 to 6.01 | 0.92 | 0.11 | 0.929 | Cl 93% |
| 61 | 5.90 to 6.19 | 0.95 | 0.20 | 0.926 | Cl 94% |
| 62 | 5.98 to 6.26 | 0.60 | 0.15 | 0.923 | Cl 93% |
| 63 | 6.22 to 6.36 | 0.63 | 0.12 | 0.920 | Cl 93% |
| 64 | 6.31 to 6.49 | 0.61 | 0.10 | 0.917 | Cl 93% |
| 65 | 6.39 to 6.59 | 0.55 | 0.18 | 0.915 | Cl 93% |
| 66 | 6.57 to 6.70 | 0.39 | 0.20 | 0.911 | Cl 93% |
| 67 | 6.62 to 6.83 | 0.29 | 0.27 | 0.909 | Cl 92% |
| 68 | 6.76 to 6.98 | −0.19 | 0.23 | 0.905 | Cl 93% |
| 69 | 6.87 to 7.05 | 0.20 | 0.21 | 0.903 | Cl 92% |
| 70 | 6.92 to 7.19 | 0.16 | 0.38 | 0.900 | Cl 91% |
| 71 | 7.08 to 7.26 | 0.35 | 0.34 | 0.897 | Cl 90% |
| 72 | 7.19 to 7.35 | 0.67 | 0.20 | 0.894 | Cl 83% |
| 73 | 7.27 to 7.49 | 0.51 | 0.14 | 0.892 | Cl 85% |
| 74 | 7.37 to 7.67 | 0.41 | 0.12 | 0.889 | Cl 86% |
| 75 | 7.44 to 7.72 | 0.39 | 0.26 | 0.886 | Cl 86% |
| 76 | 7.54 to 7.78 | 0.37 | 0.16 | 0.884 | Cl 84% |
| 77 | 7.59 to 7.84 | 0.28 | 0.23 | 0.882 | Cl 86% |
| 78 | 7.66 to 7.92 | 0.35 | 0.33 | 0.880 | Cl 82% |
| 79 | 7.74 to 8.01 | 0.34 | 0.30 | 0.877 | Cl 81% |
| 80 | 7.89 to 8.10 | 0.34 | 0.29 | 0.875 | Cl 80% |
| 81 | 7.99 to 8.17 | 0.25 | 0.22 | 0.872 | Cl 88% |
| 82 | 8.05 to 8.27 | 0.18 | 0.30 | 0.869 | Cl 82% |
| 83 | 8.17 to 8.42 | −0.08 | 0.31 | 0.867 | Cl 87% |
| 84 | 8.24 to 8.50 | −0.27 | 0.25 | 0.864 | Cl 85% |
| 85 | 8.38 to 8.58 | −0.01 | 0.13 | 0.860 | Cl 87% |
| 86 | 8.48 to 8.68 | 0.31 | 0.21 | 0.856 | Cl 85% |
| 87 | 8.55 to 8.76 | 0.31 | 0.19 | 0.854 | Cl 88% |
| 88 | 8.72 to 8.93 | −0.11 | 0.20 | 0.850 | Cl 83% |
| 89 | 8.88 to 9.10 | 0.33 | 0.03 | 0.843 | Cl 85% |
| 90 | 9.00 to 9.37 | 0.37 | 0.06 | 0.838 | Cl 76% |

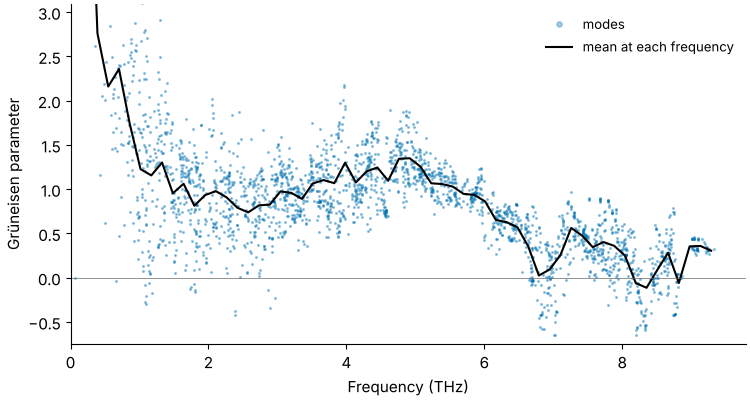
The volume Grüneisen parameters of 2,500 modes of S70 picked at random from the mesh, of which 24 lie outside the plot. A positive one softens as the crystal swells. Modes with a negative one hold 6.9% of the heat capacity at 300 K.

#### Expansion to first order

Warming at a fixed cell builds up a thermal pressure, positive in compression, whose slope with temperature is Σ c·γᵢ/V over the modes, where c is a mode's heat capacity. Letting the cell yield turns that into α = S·Σ c·γ/V. At 300 K, Cv = 2.8312 k per atom and V = 25.925 Å³ per atom, so Cv/V = 1.5077 MPa/K.

| Direction | γ, weighted by heat capacity | Thermal pressure's slope (MPa/K) | α (10⁻⁶/K) |
| --- | --- | --- | --- |
| xx | 0.859 | 1.295 | 14.90 |
| yy | 0.642 | 0.969 | 31.85 |
| zz | 1.082 | 1.631 | 22.34 |
| yz | −0.065 | −0.098 | −4.09 |
| xz | 0.017 | 0.025 | 0.97 |
| xy | −0.041 | −0.061 | −11.62 |

The first three add up to a volume coefficient of 69.1×10⁻⁶/K, and the shears are engineering strains. The tensor's principal values are 13.1, 22.0, 34.0×10⁻⁶/K. Zero-point motion alone swells the static cell by 0.59% in volume. The heat capacity at constant pressure adds T·V·α·C·α, which is 0.0494 k per atom at 300 K.

| T (K) | γ = αBV/Cv | α along a (10⁻⁶/K) | along b | along c | α volume | Volume over the static one (%) | Cp (J/(K mol of atoms)) |
| --- | --- | --- | --- | --- | --- | --- | --- |
| 30 | 1.269 | 1.32 | 15.54 | 5.73 | 22.73 | 0.624 | 4.599 |
| 40 | 1.132 | 3.14 | 18.34 | 8.16 | 29.68 | 0.650 | 6.737 |
| 50 | 1.049 | 4.99 | 20.51 | 10.44 | 35.90 | 0.683 | 8.799 |
| 75 | 0.927 | 8.71 | 24.40 | 14.85 | 47.79 | 0.789 | 13.271 |
| 100 | 0.861 | 11.01 | 26.89 | 17.59 | 55.26 | 0.918 | 16.553 |
| 125 | 0.822 | 12.39 | 28.50 | 19.30 | 59.92 | 1.063 | 18.821 |
| 150 | 0.799 | 13.24 | 29.57 | 20.39 | 62.92 | 1.217 | 20.382 |
| 200 | 0.773 | 14.17 | 30.82 | 21.62 | 66.33 | 1.541 | 22.271 |
| 250 | 0.760 | 14.64 | 31.47 | 22.26 | 68.08 | 1.877 | 23.311 |
| 300 | 0.753 | 14.90 | 31.85 | 22.62 | 69.08 | 2.220 | 23.950 |
| 350 | 0.748 | 15.06 | 32.09 | 22.85 | 69.71 | 2.567 | 24.380 |
| 400 | 0.745 | 15.16 | 32.24 | 23.00 | 70.12 | 2.917 | 24.691 |
| 450 | 0.743 | 15.24 | 32.35 | 23.10 | 70.41 | 3.268 | 24.931 |
| 500 | 0.742 | 15.29 | 32.43 | 23.18 | 70.61 | 3.621 | 25.125 |
| 600 | 0.740 | 15.36 | 32.54 | 23.27 | 70.88 | 4.329 | 25.431 |
| 700 | 0.739 | 15.40 | 32.60 | 23.33 | 71.05 | 5.038 | 25.675 |

Under 30 K the mesh is too coarse for the few modes that count. By 800 K the strain from warming has passed 1.7% in the mean or 3% in one direction, and a theory of first order gives no value.

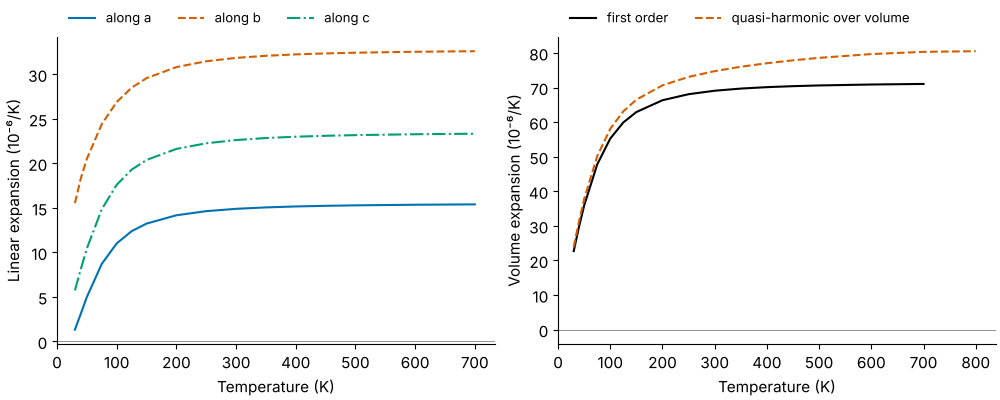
The coefficients of thermal expansion of S70, along the conventional cell's axes to first order (left) and of its volume (right). The first-order curves end before the strain from warming passes 1.7% in the mean or 3% in one direction. The quasi-harmonic curve ends where its least free energy leaves the volumes in the fit, or at 1,000 K.

#### The quasi-harmonic approximation over volume

At each of these volumes the cell's shape and the atoms were relaxed in the static potential, and the phonons were calculated again. Energies are in meV per atom, the static one being measured from the static minimum.

| Change (%) | Volume (Å³/atom) | Static energy | Static pressure (GPa) | Lowest mode (THz) | Mean (THz) | Phonons' free energy at 0 K | 300 K | 600 K | 900 K | In the fit |
| --- | --- | --- | --- | --- | --- | --- | --- | --- | --- | --- |
| −3.5 | 25.018 | 1.85 | 0.696 | 0.17i | 4.773 | 29.61 | −32.27 | −175.53 | −358.60 | yes |
| −2.0 | 25.407 | 0.57 | 0.367 | 0.20i | 4.724 | 29.30 | −33.33 | −177.59 | −361.65 | yes |
| −1.0 | 25.666 | 0.14 | 0.173 | 0.22i | 4.694 | 29.12 | −33.95 | −178.79 | −363.44 | yes |
| 0.0 | 25.925 | 0.00 | 0.000 | 0.24i | 4.668 | 28.96 | −34.53 | −179.90 | −365.09 | yes |
| 1.0 | 26.184 | 0.13 | −0.155 | 0.26i | 4.644 | 28.81 | −35.08 | −180.97 | −366.68 | yes |
| 2.0 | 26.444 | 0.49 | −0.292 | 0.27i | 4.620 | 28.66 | −35.66 | −182.09 | −368.35 | yes |
| 3.5 | 26.833 | 1.42 | −0.464 | 0.28i | 4.588 | 28.46 | −36.50 | −183.73 | −370.80 | yes |
| 5.0 | 27.221 | 2.71 | −0.598 | 0.29i | 4.559 | 28.28 | −37.27 | −185.23 | −373.01 | yes |
| 7.0 | 27.740 | 4.86 | −0.720 | 0.29i | 4.531 | 28.11 | −38.09 | −186.83 | −375.40 | yes |
| 9.5 | 28.388 | 7.95 | −0.791 | 0.31i | 4.506 | 27.96 | −38.87 | −188.32 | −377.57 | no |

Modes that are imaginary or under 0.1 THz are left out of the sums, and take their entropy with them. So the fit uses the longest run of volumes round the static one in which a real lowest mode keeps a third of its frequency, the share that is left out changes by under 0.05%, the cell relaxed, and the results lie on smooth curves.

The static energy is fitted by a third-order Birch–Murnaghan curve, which gives the calculated pressures within 0.02 GPa, and the phonons' free energy by a parabola, which misses it at 300 K by at most 0.050 meV per atom. Their sum F is least at the equilibrium volume. There B = V·∂²F/∂V², α = (∂s/∂V)/B with s the entropy, and Cp = Cv + T·V·B·α².

| T (K) | Volume (Å³/atom) | B (GPa) | α volume (10⁻⁶/K) | The same to first order | Cp (J/(K mol of atoms)) |
| --- | --- | --- | --- | --- | --- |
| 0 | 26.0795 | 16.0 | 0.0 | 0.0 | 0.000 |
| 50 | 26.1040 | 15.8 | 37.8 | 35.9 | 8.851 |
| 75 | 26.1332 | 15.6 | 50.2 | 47.8 | 13.327 |
| 100 | 26.1686 | 15.4 | 58.1 | 55.3 | 16.603 |
| 125 | 26.2088 | 15.2 | 63.1 | 59.9 | 18.862 |
| 150 | 26.2509 | 15.0 | 66.5 | 62.9 | 20.414 |
| 200 | 26.3415 | 14.6 | 70.6 | 66.3 | 22.285 |
| 250 | 26.4361 | 14.2 | 73.1 | 68.1 | 23.310 |
| 300 | 26.5341 | 13.9 | 74.7 | 69.1 | 23.933 |
| 350 | 26.6348 | 13.5 | 76.0 | 69.7 | 24.348 |
| 400 | 26.7369 | 13.1 | 77.0 | 70.1 | 24.643 |
| 450 | 26.8403 | 12.8 | 77.9 | 70.4 | 24.866 |
| 500 | 26.9458 | 12.4 | 78.6 | 70.6 | 25.041 |
| 600 | 27.1601 | 11.8 | 79.7 | 70.9 | 25.305 |
| 700 | 27.3779 | 11.2 | 80.3 | 71.0 | 25.497 |
| 800 | 27.5991 | 10.7 | 80.5 | none | 25.641 |

By 900 K the least free energy has left the volumes in the fit, and no value is given.

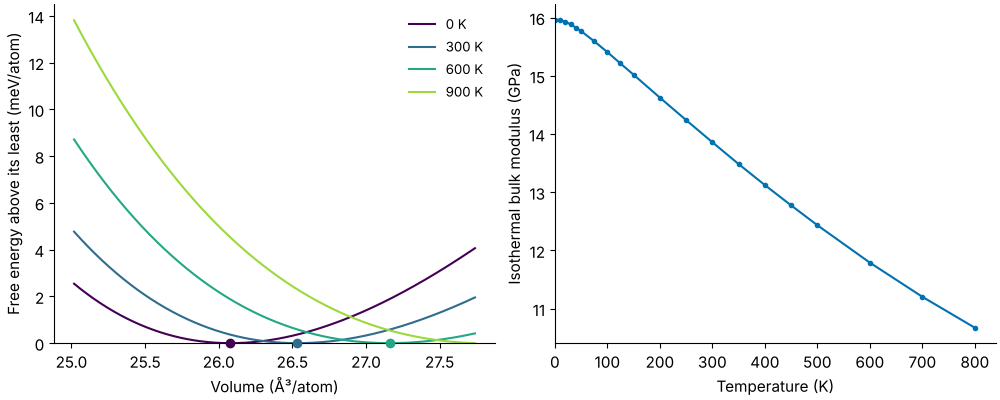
The fitted quasi-harmonic free energy of S70 against volume, each curve measured from its own lowest value, with a dot on each minimum that lies inside the range (left). The bulk modulus is the curvature at the minimum (right).

#### Error bars

The first-order calculation was repeated with a supercell of 720 atoms, a mesh of 14×4×4 and strains of ±1.0%. Its lowest mode is 0.21 THz. At 300 K the two runs give the following.

| Run | α along a (10⁻⁶/K) | along b | along c | α volume | γ = αBV/Cv | Static B (GPa) | Cp (J/(K mol of atoms)) | Entropy (J/(K mol of atoms)) |
| --- | --- | --- | --- | --- | --- | --- | --- | --- |
| Main | 14.90 | 31.85 | 22.62 | 69.08 | 0.75 | 16.43 | 23.95 | 37.48 |
| Repeated | 17.54 | 31.58 | 21.94 | 70.18 | 0.76 | 16.41 | 23.98 | 37.55 |

The fit over volume was repeated without an outer volume.

| Fit | B (GPa) | α volume (10⁻⁶/K) |
| --- | --- | --- |
| All volumes | 13.86 | 74.75 |
| Without the smallest | 13.76 | 75.06 |
| Without the largest | 13.72 | 76.79 |

| Value | Source | Arithmetic | Change |
| --- | --- | --- | --- |
| Volume expansion, first order (10⁻⁶/K) | supercell, mesh and strain | 70.18 − 69.08 | 1.10 |
| Volume expansion, first order (10⁻⁶/K) | the two theories | 74.75 − 69.08 | 5.67 |
| Volume expansion, quasi-harmonic over volume (10⁻⁶/K) | the two theories | 69.08 − 74.75 | −5.67 |
| Volume expansion, quasi-harmonic over volume (10⁻⁶/K) | the fit's range | 76.79 − 74.75 | 2.04 |
| Grüneisen parameter, αBV/Cv | supercell, mesh and strain | 0.76 − 0.75 | 0.01 |
| Grüneisen parameter, αBV/Cv | the two theories | 5.67 × 0.0109, which is BV/Cv in 10⁶ K | 0.06 |
| Cp (J/(K mol of atoms)) | supercell, mesh and strain | 23.98 − 23.95 | 0.03 |
| Cp (J/(K mol of atoms)) | the expansion's bar | 2 × 5.78/69.08 × 0.41, which is Cp − Cv | 0.07 |
| Vibrational entropy (J/(K mol of atoms)) | supercell, mesh and strain | 37.55 − 37.48 | 0.07 |
| Static bulk modulus (GPa) | supercell, mesh and strain | 16.41 − 16.43 | −0.02 |
| Bulk modulus, quasi-harmonic over volume (GPa) | the fit's range | 13.72 − 13.86 | −0.14 |

A value's bar is the root of the sum of the squares of its changes, and at least one in the last place that is printed.

### The polymorph's values

| At 300 K | Value | Error bar | The bar covers |
| --- | --- | --- | --- |
| Volume expansion, first order (10⁻⁶/K) | 69.1 | ±5.8 | supercell, mesh and strain; the two theories |
| Volume expansion, quasi-harmonic over volume (10⁻⁶/K) | 74.7 | ±6.0 | the two theories; the fit's range |
| Grüneisen parameter, αBV/Cv | 0.75 | ±0.06 | supercell, mesh and strain; the two theories |
| Cp (J/(K mol of atoms)) | 23.95 | ±0.08 | supercell, mesh and strain; the expansion's bar |
| Vibrational entropy (J/(K mol of atoms)) | 37.48 | ±0.07 | supercell, mesh and strain |
| Static bulk modulus (GPa) | 16.4 | ±0.1 | supercell, mesh and strain |
| Bulk modulus, quasi-harmonic over volume (GPa) | 13.9 | ±0.1 | the fit's range |
| Cp (J/(g K)) | 0.347 | ±0.001 | supercell, mesh and strain; the expansion's bar |
| Debye temperature of the hot limit, from the mean square frequency (K) | 326 | not calculated | nothing |

The linear expansion of S70 at 300 K, to first order and in 10⁻⁶/K, is:

| Run | Along a | Along b | Along c | Least principal value | Middle | Greatest |
| --- | --- | --- | --- | --- | --- | --- |
| Main | 14.9 | 31.8 | 22.6 | 13.1 | 22.0 | 34.0 |
| Repeated with other settings | 17.5 | 31.6 | 21.9 | 15.8 | 18.6 | 35.7 |

As a test, six supercells were drawn from the harmonic phonons' own distribution of displacements, with zero-point motion. This is the rms force that the harmonic constants miss in them, as a share of the whole, at the first of 100, 300 and 600 K where it passes 40%. The test's supercell is smaller than the phonons', and has harmonic constants of its own. A large share need not shift an element's mean frequency much.

| T (K) | All atoms of S70 | Cl | Zn | Dy | Bi |
| --- | --- | --- | --- | --- | --- |
| 300 | 33% | 31% | 32% | 27% | 42% |
| 600 | 47% | 46% | 45% | 40% | 54% |

No bar covers anharmonicity beyond the quasi-harmonic level or the functional's error. For these phonons DFT's structure of S70 was relaxed afresh in the learned potential, which changed it by 0.3% in volume and up to 0.34 Å in an atom's place. The phonons are those of the result, which can differ from the search's structure too. With the force constants interpolated between the supercell's own wave vectors, S70 has imaginary modes down to 0.26i THz, which are left out of any sum that meets them. At q = (0, −1/2, 0) in the conventional cell's reciprocal axes, interpolation gives 0.26i THz, and a supercell that holds that wave vector gives 0.25 THz. So that mode is an artefact of the interpolation. In S70 47% of the rms force at 600 K isn't harmonic, so its values at that temperature and above are rough. For Bi in S70 42% of the rms force isn't harmonic at 300 K, so that element's motion is rough from there. No separate long-range electric term is added to the phonons, so the splitting of longitudinal from transverse optical modes is missing at Γ and rough near it. Values above room temperature assume that the phase survives.

## Thermal conductivity of the lattice of polymorph S70

The phonons here are calculated in the learned interatomic potential that was used for the structure search.

Phonons carry heat in two ways. Each mode travels as a particle until it is scattered, which gives κ = Σ c·v·v·τ/V from its heat capacity c, group velocity v and lifetime τ. Where branches lie closer together than their widths, heat also passes between them like a wave. That second part, the coherence, comes from the terms of the Green–Kubo formula that join two different branches at one wave vector, each weighted by a Lorentzian of their difference in frequency with the sum of their widths. It is negligible in simple crystals, but its share grows with temperature, and it can dominate in large or soft cells. Both need the modes' widths, and so the cubic part of the energy.

### Polymorph S70

The structure (30 atoms in the primitive cell) is at rest in the potential, and its harmonic constants come from a supercell of 1560 atoms.

#### How anharmonic it is

Six supercells were drawn at each temperature from the harmonic phonons' own distribution of displacements, with zero-point motion and without modes under 0.3 THz. The measure is the rms of the force that the harmonic constants miss, over the rms of the whole force. The test's supercell is smaller than the phonons', and has harmonic constants of its own. Perturbation theory is taken here to be rough where that passes 0.4.

| T (K) | All atoms | Cl | Zn | Dy | Bi |
| --- | --- | --- | --- | --- | --- |
| 100 | 0.193 | 0.185 | 0.229 | 0.184 | 0.208 |
| 300 | 0.332 | 0.313 | 0.320 | 0.274 | 0.421 |
| 600 | 0.471 | 0.460 | 0.452 | 0.403 | 0.542 |

#### Third-order force constants

Each atom of the primitive cell was moved by ±0.03 Å along each axis, together with each atom within 6.30 Å of it, in a supercell of 120 atoms. That took 43,776 supercells. From the force F on a third atom, Φ = −[F(+,+) − F(+,−) − F(−,+) + F(−,−)]/(4h²), where h is the step. The constants were kept for the 25,224 ordered sets of three atoms, the first in the primitive cell, that all lie within that range of one another. They should not depend on the order of the three, and averaging over the orders changed them by 1.02%. They should also sum to zero over any one atom, since moving the whole crystal costs nothing. The cut-off breaks that rule slightly, and restoring it changed them by 1.59%.

#### Widths

A mode decays into two others, or merges with one, at a rate given by the golden rule, and its width is that rate over 2π. The sum runs over a mesh of 210 wave vectors, of which 106 are distinct, with tetrahedra for the conservation of energy. Natural isotopes add a width that doesn't depend on temperature. Widths here are full widths in THz, and a lifetime is τ = 1/(2π × width). These are the optical modes at Γ. The rule fails for a mode that is wider than its frequency, and overstates the isotopes' width in a flat branch. No separate long-range electric term is added to the phonons, so the splitting of longitudinal from transverse optical modes is missing at Γ and rough near it.

| Mode | THz | Width at 100 K | 300 K | 600 K | From isotopes | Lifetime at 300 K (ps) |
| --- | --- | --- | --- | --- | --- | --- |
| 4 | 0.39 | 0.0030 | 0.0097 | 0.0196 | 0.0000 | 16.4 |
| 5 | 0.59 | 0.0046 | 0.0154 | 0.0311 | 0.0000 | 10.4 |
| 6 | 0.76 | 0.0042 | 0.0154 | 0.0314 | 0.0000 | 10.3 |
| 7 | 0.79 | 0.0075 | 0.0262 | 0.0533 | 0.0000 | 6.08 |
| 8 | 0.81 | 0.0056 | 0.0198 | 0.0405 | 0.0000 | 8.02 |
| 9 | 0.89 | 0.0054 | 0.0186 | 0.0378 | 0.0000 | 8.56 |
| 10 | 1.03 | 0.0124 | 0.0460 | 0.0942 | 0.0000 | 3.46 |
| 11 | 1.17 | 0.0079 | 0.0262 | 0.0530 | 0.0000 | 6.06 |
| 12 | 1.20 | 0.0116 | 0.0441 | 0.0905 | 0.0000 | 3.61 |
| 13 | 1.26 | 0.0091 | 0.0336 | 0.0689 | 0.0001 | 4.72 |
| 14 | 1.29 | 0.0097 | 0.0331 | 0.0673 | 0.0001 | 4.79 |
| 15 | 1.42 | 0.0226 | 0.0721 | 0.1453 | 0.0003 | 2.20 |
| 16 | 1.58 | 0.0146 | 0.0506 | 0.1029 | 0.0005 | 3.12 |
| 17 | 1.59 | 0.0151 | 0.0517 | 0.1050 | 0.0003 | 3.06 |
| 18 | 1.75 | 0.0156 | 0.0548 | 0.1117 | 0.0004 | 2.88 |
| 19 | 1.80 | 0.0169 | 0.0572 | 0.1160 | 0.0004 | 2.76 |
| 20 | 1.84 | 0.0192 | 0.0710 | 0.1455 | 0.0002 | 2.23 |
| 21 | 2.11 | 0.0424 | 0.1448 | 0.2937 | 0.0006 | 1.09 |
| 22 | 2.20 | 0.0267 | 0.0904 | 0.1832 | 0.0005 | 1.75 |
| 23 | 2.33 | 0.0202 | 0.0680 | 0.1377 | 0.0019 | 2.28 |
| 24 | 2.35 | 0.0176 | 0.0596 | 0.1209 | 0.0035 | 2.52 |
| 25 | 2.43 | 0.0191 | 0.0645 | 0.1308 | 0.0007 | 2.44 |
| 26 | 2.52 | 0.0228 | 0.0762 | 0.1543 | 0.0019 | 2.04 |
| 27 | 2.64 | 0.0266 | 0.0870 | 0.1758 | 0.0033 | 1.76 |
| 28 | 2.80 | 0.0571 | 0.1978 | 0.4019 | 0.0012 | 0.800 |
| 29 | 2.86 | 0.0357 | 0.1238 | 0.2518 | 0.0013 | 1.27 |
| 30 | 3.07 | 0.0508 | 0.1694 | 0.3430 | 0.0025 | 0.926 |
| 31 | 3.08 | 0.0702 | 0.2388 | 0.4845 | 0.0015 | 0.663 |
| 32 | 3.17 | 0.0616 | 0.2119 | 0.4307 | 0.0036 | 0.738 |
| 33 | 3.23 | 0.0400 | 0.1316 | 0.2661 | 0.0027 | 1.19 |
| 34 | 3.37 | 0.0395 | 0.1306 | 0.2641 | 0.0020 | 1.20 |
| 35 | 3.41 | 0.0841 | 0.2961 | 0.6034 | 0.0009 | 0.536 |
| 36 | 3.63 | 0.0530 | 0.1852 | 0.3773 | 0.0030 | 0.846 |
| 37 | 3.72 | 0.1124 | 0.3558 | 0.7167 | 0.0054 | 0.441 |
| 38 | 3.76 | 0.1418 | 0.4427 | 0.8903 | 0.0060 | 0.355 |
| 39 | 3.84 | 0.0533 | 0.1819 | 0.3696 | 0.0038 | 0.857 |
| 40 | 3.89 | 0.0682 | 0.2313 | 0.4696 | 0.0039 | 0.677 |
| 41 | 3.90 | 0.0639 | 0.2149 | 0.4358 | 0.0028 | 0.731 |
| 42 | 4.06 | 0.0702 | 0.2378 | 0.4825 | 0.0018 | 0.664 |
| 43 | 4.09 | 0.0899 | 0.2799 | 0.5628 | 0.0047 | 0.559 |
| 44 | 4.34 | 0.0702 | 0.2557 | 0.5228 | 0.0229 | 0.571 |
| 45 | 4.47 | 0.0727 | 0.2336 | 0.4713 | 0.0032 | 0.672 |
| 46 | 4.49 | 0.0598 | 0.1969 | 0.3984 | 0.0038 | 0.793 |
| 47 | 4.57 | 0.0831 | 0.2727 | 0.5518 | 0.0400 | 0.509 |
| 48 | 4.78 | 0.0585 | 0.1832 | 0.3687 | 0.0103 | 0.823 |
| 49 | 4.88 | 0.1006 | 0.3045 | 0.6102 | 0.0193 | 0.492 |
| 50 | 4.91 | 0.1024 | 0.3132 | 0.6285 | 0.0151 | 0.485 |
| 51 | 4.93 | 0.1168 | 0.3569 | 0.7162 | 0.0094 | 0.434 |
| 52 | 5.00 | 0.0744 | 0.2323 | 0.4671 | 0.0090 | 0.660 |
| 53 | 5.05 | 0.1848 | 0.5436 | 1.0858 | 0.0050 | 0.290 |
| 54 | 5.18 | 0.1472 | 0.4442 | 0.8899 | 0.0041 | 0.355 |
| 55 | 5.22 | 0.0852 | 0.2598 | 0.5213 | 0.0104 | 0.589 |
| 56 | 5.36 | 0.1139 | 0.3376 | 0.6750 | 0.0088 | 0.460 |
| 57 | 5.45 | 0.0813 | 0.2444 | 0.4897 | 0.0180 | 0.606 |
| 58 | 5.60 | 0.0798 | 0.2479 | 0.4985 | 0.0056 | 0.628 |
| 59 | 5.76 | 0.1284 | 0.3689 | 0.7351 | 0.0027 | 0.428 |
| 60 | 5.84 | 0.1484 | 0.4291 | 0.8557 | 0.0519 | 0.331 |
| 61 | 6.16 | 0.1040 | 0.2955 | 0.5880 | 0.0169 | 0.509 |
| 62 | 6.23 | 0.1208 | 0.3392 | 0.6743 | 0.0248 | 0.437 |
| 63 | 6.28 | 0.0992 | 0.2837 | 0.5650 | 0.0359 | 0.498 |
| 64 | 6.40 | 0.1066 | 0.3019 | 0.6006 | 0.0265 | 0.485 |
| 65 | 6.49 | 0.0847 | 0.2433 | 0.4848 | 0.0154 | 0.615 |
| 66 | 6.58 | 0.0863 | 0.2499 | 0.4985 | 0.0055 | 0.623 |
| 67 | 6.64 | 0.1249 | 0.3466 | 0.6881 | 0.0240 | 0.429 |
| 68 | 6.83 | 0.1753 | 0.5094 | 1.0162 | 0.0160 | 0.303 |
| 69 | 6.91 | 0.1421 | 0.4057 | 0.8081 | 0.0599 | 0.342 |
| 70 | 7.05 | 0.1904 | 0.5304 | 1.0527 | 0.0423 | 0.278 |
| 71 | 7.08 | 0.0577 | 0.1747 | 0.3504 | 0.0279 | 0.786 |
| 72 | 7.30 | 0.1077 | 0.2973 | 0.5899 | 0.0508 | 0.457 |
| 73 | 7.46 | 0.1185 | 0.3153 | 0.6227 | 0.0422 | 0.445 |
| 74 | 7.52 | 0.1150 | 0.3124 | 0.6183 | 0.0253 | 0.471 |
| 75 | 7.69 | 0.0583 | 0.1633 | 0.3246 | 0.0951 | 0.616 |
| 76 | 7.73 | 0.0740 | 0.2002 | 0.3962 | 0.0353 | 0.676 |
| 77 | 7.78 | 0.0770 | 0.2045 | 0.4038 | 0.0184 | 0.714 |
| 78 | 7.82 | 0.0309 | 0.0891 | 0.1777 | 0.0373 | 1.26 |
| 79 | 7.99 | 0.1008 | 0.2638 | 0.5199 | 0.0410 | 0.522 |
| 80 | 8.03 | 0.1013 | 0.2650 | 0.5222 | 0.0617 | 0.487 |
| 81 | 8.07 | 0.0849 | 0.2190 | 0.4309 | 0.0588 | 0.573 |
| 82 | 8.18 | 0.0937 | 0.2381 | 0.4675 | 0.0258 | 0.603 |
| 83 | 8.30 | 0.1731 | 0.4255 | 0.8322 | 0.0201 | 0.357 |
| 84 | 8.37 | 0.0987 | 0.2475 | 0.4851 | 0.0139 | 0.609 |
| 85 | 8.43 | 0.0735 | 0.1892 | 0.3720 | 0.0305 | 0.724 |
| 86 | 8.66 | 0.1802 | 0.4493 | 0.8797 | 0.0755 | 0.303 |
| 87 | 8.75 | 0.1369 | 0.3345 | 0.6534 | 0.0162 | 0.454 |
| 88 | 8.81 | 0.1553 | 0.4038 | 0.7944 | 0.0418 | 0.357 |
| 89 | 9.00 | 0.1451 | 0.3811 | 0.7505 | 0.0586 | 0.362 |
| 90 | 9.25 | 0.0858 | 0.2094 | 0.4087 | 0.1484 | 0.445 |

Over the whole mesh at 300 K, with the branches numbered by frequency and the means weighted by heat capacity:

| Branch | Mean THz | Heat capacity (kJ/(m³ K)) | Mean speed (km/s) | Mean width (THz) | Particle conductivity (mW/(m K)) |
| --- | --- | --- | --- | --- | --- |
| 1 | 0.66 | 17.3 | 1.002 | 0.0687 | 234.7 |
| 2 | 0.81 | 17.3 | 0.690 | 0.0367 | 70.9 |
| 3 | 0.87 | 17.6 | 0.699 | 0.0288 | 54.1 |
| 4 | 0.94 | 17.7 | 0.655 | 0.0322 | 62.2 |
| 5 | 1.02 | 17.7 | 0.505 | 0.0287 | 22.9 |
| 6 | 1.10 | 17.7 | 0.488 | 0.0318 | 17.1 |
| 7 | 1.26 | 17.7 | 0.736 | 0.0422 | 21.2 |
| 8 | 1.34 | 17.7 | 0.695 | 0.0456 | 17.5 |
| 9 | 1.43 | 17.7 | 0.699 | 0.0438 | 16.5 |
| 10 | 1.51 | 17.7 | 0.657 | 0.0578 | 13.4 |
| 11 | 1.58 | 17.7 | 0.732 | 0.0496 | 17.8 |
| 12 | 1.65 | 17.6 | 0.641 | 0.0549 | 12.5 |
| 13 | 1.72 | 17.6 | 0.698 | 0.0490 | 13.4 |
| 14 | 1.81 | 17.6 | 0.758 | 0.0749 | 13.0 |
| 15 | 1.88 | 17.6 | 0.791 | 0.0712 | 11.9 |
| 16 | 1.95 | 17.6 | 0.763 | 0.0685 | 14.9 |
| 17 | 2.02 | 17.6 | 0.595 | 0.0720 | 8.7 |
| 18 | 2.08 | 17.6 | 0.703 | 0.0823 | 7.8 |
| 19 | 2.20 | 17.6 | 0.910 | 0.0912 | 12.6 |
| 20 | 2.31 | 17.5 | 0.758 | 0.0999 | 7.9 |
| 21 | 2.40 | 17.5 | 0.763 | 0.1068 | 6.9 |
| 22 | 2.51 | 17.5 | 0.552 | 0.1032 | 3.9 |
| 23 | 2.57 | 17.5 | 0.547 | 0.0978 | 4.6 |
| 24 | 2.68 | 17.5 | 0.566 | 0.1057 | 4.3 |
| 25 | 2.77 | 17.5 | 0.603 | 0.1173 | 3.7 |
| 26 | 2.86 | 17.4 | 0.507 | 0.1215 | 3.0 |
| 27 | 2.94 | 17.4 | 0.523 | 0.1641 | 2.8 |
| 28 | 3.02 | 17.4 | 0.446 | 0.1470 | 2.0 |
| 29 | 3.09 | 17.4 | 0.457 | 0.1576 | 1.8 |
| 30 | 3.16 | 17.4 | 0.427 | 0.1548 | 1.3 |
| 31 | 3.24 | 17.4 | 0.366 | 0.1659 | 1.3 |
| 32 | 3.32 | 17.3 | 0.262 | 0.1505 | 0.6 |
| 33 | 3.44 | 17.3 | 0.325 | 0.1709 | 0.9 |
| 34 | 3.52 | 17.3 | 0.426 | 0.1751 | 1.3 |
| 35 | 3.61 | 17.3 | 0.411 | 0.1970 | 1.4 |
| 36 | 3.69 | 17.2 | 0.323 | 0.2228 | 0.6 |
| 37 | 3.77 | 17.2 | 0.303 | 0.2154 | 0.5 |
| 38 | 3.85 | 17.2 | 0.375 | 0.2292 | 0.7 |
| 39 | 3.94 | 17.2 | 0.423 | 0.2903 | 0.8 |
| 40 | 4.03 | 17.1 | 0.411 | 0.2350 | 0.8 |
| 41 | 4.12 | 17.1 | 0.420 | 0.2509 | 1.2 |
| 42 | 4.19 | 17.1 | 0.455 | 0.2467 | 1.3 |
| 43 | 4.25 | 17.1 | 0.364 | 0.2715 | 1.0 |
| 44 | 4.32 | 17.1 | 0.255 | 0.2950 | 0.2 |
| 45 | 4.39 | 17.0 | 0.313 | 0.2678 | 0.5 |
| 46 | 4.47 | 17.0 | 0.339 | 0.2420 | 0.7 |
| 47 | 4.59 | 17.0 | 0.258 | 0.2555 | 0.4 |
| 48 | 4.68 | 16.9 | 0.345 | 0.2699 | 0.6 |
| 49 | 4.75 | 16.9 | 0.353 | 0.3143 | 0.4 |
| 50 | 4.86 | 16.9 | 0.236 | 0.3095 | 0.2 |
| 51 | 4.94 | 16.9 | 0.327 | 0.3295 | 0.4 |
| 52 | 5.04 | 16.8 | 0.353 | 0.3086 | 0.5 |
| 53 | 5.12 | 16.8 | 0.397 | 0.3017 | 0.7 |
| 54 | 5.23 | 16.8 | 0.298 | 0.3210 | 0.4 |
| 55 | 5.34 | 16.7 | 0.466 | 0.3114 | 0.9 |
| 56 | 5.43 | 16.7 | 0.429 | 0.3335 | 0.7 |
| 57 | 5.53 | 16.6 | 0.397 | 0.3894 | 0.4 |
| 58 | 5.67 | 16.6 | 0.394 | 0.3233 | 0.6 |
| 59 | 5.82 | 16.5 | 0.199 | 0.4446 | 0.1 |
| 60 | 5.89 | 16.5 | 0.274 | 0.4742 | 0.3 |
| 61 | 6.02 | 16.4 | 0.441 | 0.3627 | 0.6 |
| 62 | 6.17 | 16.4 | 0.471 | 0.5171 | 0.4 |
| 63 | 6.29 | 16.3 | 0.309 | 0.3588 | 0.4 |
| 64 | 6.39 | 16.3 | 0.213 | 0.3059 | 0.2 |
| 65 | 6.48 | 16.2 | 0.401 | 0.3062 | 0.6 |
| 66 | 6.62 | 16.2 | 0.396 | 0.3531 | 0.5 |
| 67 | 6.72 | 16.1 | 0.364 | 0.3872 | 0.5 |
| 68 | 6.87 | 16.1 | 0.337 | 0.5393 | 0.2 |
| 69 | 6.96 | 16.0 | 0.231 | 0.5563 | 0.1 |
| 70 | 7.05 | 16.0 | 0.483 | 0.4158 | 0.7 |
| 71 | 7.17 | 15.9 | 0.288 | 0.3333 | 0.3 |
| 72 | 7.27 | 15.9 | 0.260 | 0.3256 | 0.2 |
| 73 | 7.38 | 15.8 | 0.281 | 0.3720 | 0.3 |
| 74 | 7.47 | 15.8 | 0.274 | 0.4086 | 0.3 |
| 75 | 7.57 | 15.7 | 0.390 | 0.3616 | 0.6 |
| 76 | 7.65 | 15.7 | 0.267 | 0.3343 | 0.3 |
| 77 | 7.72 | 15.7 | 0.289 | 0.3528 | 0.3 |
| 78 | 7.79 | 15.6 | 0.421 | 0.3034 | 0.7 |
| 79 | 7.89 | 15.6 | 0.365 | 0.3157 | 0.5 |
| 80 | 7.98 | 15.5 | 0.228 | 0.2864 | 0.2 |
| 81 | 8.06 | 15.5 | 0.217 | 0.3260 | 0.2 |
| 82 | 8.16 | 15.4 | 0.250 | 0.2770 | 0.2 |
| 83 | 8.25 | 15.4 | 0.323 | 0.3301 | 0.4 |
| 84 | 8.35 | 15.3 | 0.357 | 0.2611 | 0.5 |
| 85 | 8.47 | 15.3 | 0.357 | 0.3242 | 0.4 |
| 86 | 8.60 | 15.2 | 0.231 | 0.3453 | 0.2 |
| 87 | 8.67 | 15.2 | 0.243 | 0.3841 | 0.2 |
| 88 | 8.79 | 15.1 | 0.315 | 0.3481 | 0.3 |
| 89 | 9.02 | 15.0 | 0.247 | 0.3418 | 0.3 |
| 90 | 9.18 | 14.9 | 0.297 | 0.2975 | 0.3 |

The heat capacity comes to 1.51 MJ/(m³ K), and the last column to 0.717 W/(m K). The mean mode moves at 0.45 km/s and has a width of 0.23 THz, against a mean spacing between branches of 9.37/90 = 0.10 THz. Weighted by the particle conductivity, the median speed is 1.74 km/s, the median lifetime 11 ps and the median mean free path 17 nm.

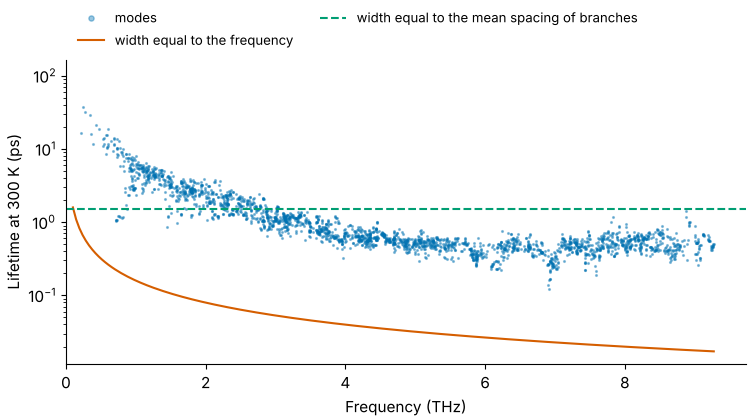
The lifetimes at 300 K of 2,500 modes of S70, picked at random from the mesh's distinct wave vectors. Modes below the dashed line overlap their neighbours, as do some above it where branches crowd. Below the solid line a mode would hardly oscillate, and none of those drawn lies there.

#### The conductivity

Conductivities are in W/(m K). x, y and z are the Cartesian axes in which the conventional cell's unit vectors are a = (−1.000, 0.000, 0.000), b = (0.000, −1.000, 0.000), c = (−0.002, −0.062, 0.998).

| T (K) | xx | yy | zz | yz | xz | xy | Mean as particles | Mean between branches | Mean in total | Width ÷ frequency, capped at 100%, mean by heat capacity |
| --- | --- | --- | --- | --- | --- | --- | --- | --- | --- | --- |
| 50 | 8.330 | 4.067 | 4.115 | 0.773 | 0.066 | 0.424 | 5.457 | 0.047 | 5.504 | 0.6% |
| 100 | 3.760 | 1.756 | 1.881 | 0.315 | 0.020 | 0.180 | 2.328 | 0.138 | 2.466 | 1.5% |
| 150 | 2.530 | 1.151 | 1.335 | 0.192 | 0.009 | 0.113 | 1.480 | 0.192 | 1.672 | 2.3% |
| 200 | 1.966 | 0.879 | 1.093 | 0.135 | 0.004 | 0.082 | 1.090 | 0.223 | 1.313 | 3.1% |
| 300 | 1.425 | 0.625 | 0.867 | 0.082 | 0.000 | 0.053 | 0.717 | 0.256 | 0.972 | 4.7% |
| 400 | 1.160 | 0.507 | 0.758 | 0.057 | −0.002 | 0.039 | 0.535 | 0.273 | 0.808 | 6.3% |
| 500 | 1.001 | 0.440 | 0.693 | 0.042 | −0.003 | 0.031 | 0.427 | 0.284 | 0.711 | 7.9% |
| 600 | 0.895 | 0.397 | 0.650 | 0.032 | −0.003 | 0.026 | 0.356 | 0.292 | 0.647 | 9.5% |
| 750 | 0.789 | 0.358 | 0.606 | 0.023 | −0.003 | 0.021 | 0.285 | 0.300 | 0.584 | 11.8% |
| 900 | 0.717 | 0.334 | 0.577 | 0.017 | −0.003 | 0.017 | 0.237 | 0.305 | 0.543 | 14.2% |

At 300 K the principal values are 0.597, 0.892 and 1.43, and the terms between branches give 26% of the mean. From 300 to 600 K the mean goes as T to the power −0.59, where particles with a classical heat capacity would give −1. The value at 50 K hangs on few modes, and is the least sure.

With the heat capacity C, the mean conductivity gives the diffusivity κ/C, which sets how fast a change of temperature spreads, and the effusivity √(κC), which sets how much heat a surface takes up.

| T (K) | κ (W/(m K)) | C (MJ/(m³ K)) | Diffusivity (mm²/s) | Effusivity (W √s/(m² K)) |
| --- | --- | --- | --- | --- |
| 100 | 2.47 | 1.05 | 2.34 | 1610 |
| 300 | 0.972 | 1.51 | 0.645 | 1210 |
| 600 | 0.647 | 1.57 | 0.411 | 1010 |

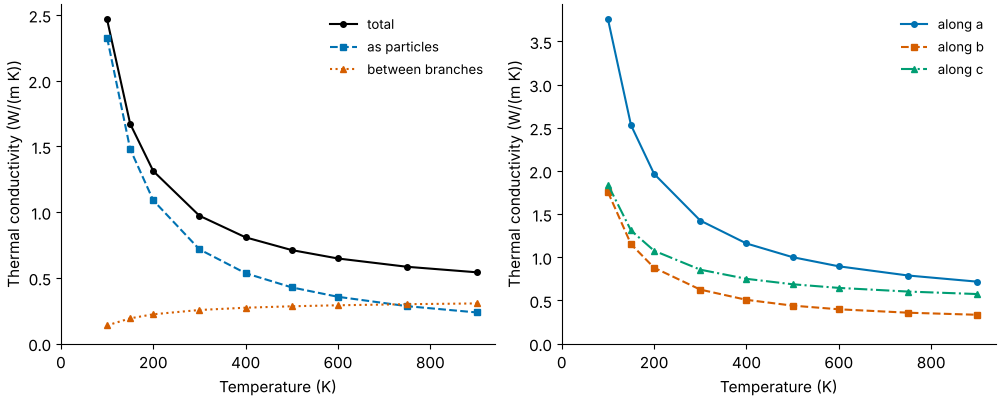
The lattice's thermal conductivity of S70, from the first run (on a mesh, with Lorentzian lines), as the mean over directions with its two parts (left), and in total along the conventional cell's axes (right).

#### Which phonons carry it

| Frequency (THz) | Particle conductivity at 300 K (mW/(m K)) |
| --- | --- |
| 0.00 to 0.47 | 241.0 |
| 0.47 to 0.94 | 214.6 |
| 0.94 to 1.41 | 84.2 |
| 1.41 to 1.87 | 68.3 |
| 1.87 to 2.34 | 43.1 |
| 2.34 to 2.81 | 24.0 |
| 2.81 to 3.28 | 11.4 |
| 3.28 to 3.75 | 4.7 |
| 3.75 to 4.22 | 5.4 |
| 4.22 to 4.68 | 2.8 |
| 4.68 to 5.15 | 2.5 |
| 5.15 to 5.62 | 2.8 |
| 5.62 to 6.09 | 1.3 |
| 6.09 to 6.56 | 1.7 |
| 6.56 to 7.03 | 1.6 |
| 7.03 to 7.50 | 1.7 |
| 7.50 to 7.96 | 2.1 |
| 7.96 to 8.43 | 1.6 |
| 8.43 to 8.90 | 1.2 |
| 8.90 to 9.37 | 0.6 |

| Mean free path up to (nm) | Share of the particle conductivity |
| --- | --- |
| 0.12 | 0.2% |
| 0.24 | 1.2% |
| 0.48 | 3.2% |
| 0.96 | 5.9% |
| 1.9 | 12.3% |
| 3.9 | 22.3% |
| 7.7 | 35.8% |
| 15 | 47.4% |
| 31 | 62.7% |
| 62 | 76.2% |
| 124 | 88.2% |

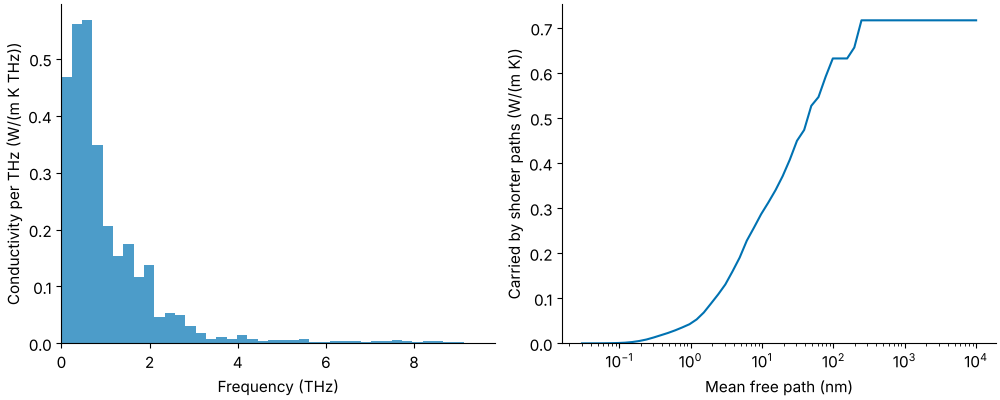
Which phonons of S70 carry the particle part of the conductivity at 300 K, by frequency (left) and accumulated over mean free path (right). Half of it comes from under 0.7 THz, and half from paths shorter than 17 nm.

Walls a distance L apart add a rate of about v/L to each mode. This is the mean conductivity with them, taking the terms between branches as unchanged, beside that of an isotopically pure crystal.

| T (K) | Large crystal | L = 10 nm | L = 30 nm | L = 100 nm | L = 1,000 nm | No isotopes |
| --- | --- | --- | --- | --- | --- | --- |
| 100 | 2.47 | 0.683 | 1.05 | 1.51 | 2.21 | 2.49 |
| 300 | 0.972 | 0.562 | 0.688 | 0.814 | 0.944 | 0.976 |
| 600 | 0.647 | 0.485 | 0.545 | 0.597 | 0.640 | 0.648 |

#### Convergence

At 300 K, as means over directions in W/(m K):

| Run | Wave vectors | Range of the constants (Å) | As particles | Between branches | Total |
| --- | --- | --- | --- | --- | --- |
| Main | 210 | 6.30 | 0.717 | 0.256 | 0.972 |
| Coarser mesh | 66 | 6.30 | 0.561 | 0.254 | 0.816 |
| Coarser mesh and shorter range | 66 | 5.17 | 0.500 | 0.255 | 0.755 |

The runs' differences give an error bar on the mean at 300 K. Where the finer mesh gives more, what a mesh misses is taken to go as its spacing.

| Source | Arithmetic | Change (W/(m K)) |
| --- | --- | --- |
| Mesh, carried on to an endless one | (0.972 − 0.816)/(∛(210/66) − 1) | 0.331 |
| Range of the constants | 0.755 − 0.816 | −0.061 |

The root of the sum of their squares is 0.337 W/(m K).

A finite mesh misses the longest sound waves, and relaxation times treat collisions that keep the crystal momentum as if they resisted the flow. Both tend to make the value too low, and leaving out four-phonon scattering and defects makes it too high.

### The polymorph's values

At 300 K the mean is 1.0 ± 0.3 W/(m K). That bar is the mean's alone, and covers the mesh and the range of the third-order constants, but those constants weren't tested against DFT for S70. It doesn't cover the harmonic supercell's size, four-phonon scattering, the shift of frequencies with temperature or defects, which may matter more.

At 300 K S70 conducts 1.43, 0.625 and 0.856 W/(m K) along its conventional axes a, b and c. Half of its particle part comes from mean free paths under 17 nm, and grains of 30 nm would bring the mean down to 0.688 W/(m K).

The formula for the coherence counts beating within one layer, chain or molecular unit as flow, even where no force joins that unit to the next. So it can overstate the conductivity across weak bonds, and with it the mean, which the bar doesn't cover. In S70 a coarser mesh changes the value at 300 K by −16%, so it isn't converged to better than that. For these phonons DFT's structure of S70 was relaxed afresh in the learned potential, which changed it by 0.3% in volume and up to 0.34 Å in an atom's place. The phonons are those of the result, which can differ from the search's structure too. With the force constants interpolated between the supercell's own wave vectors, S70 has imaginary modes down to 0.26i THz, which are left out of any sum that meets them. At q = (0, −1/2, 0) in the conventional cell's reciprocal axes, interpolation gives 0.26i THz, and a supercell that holds that wave vector gives 0.25 THz. So that mode is an artefact of the interpolation. In S70 47% of the rms force at 600 K isn't harmonic, so its values at that temperature and above are rough. For Bi in S70 42% of the rms force isn't harmonic at 300 K, so that element's motion is rough from there. No separate long-range electric term is added to the phonons, so the splitting of longitudinal from transverse optical modes is missing at Γ and rough near it. The values are for a perfect crystal, and assume that the phase survives at each temperature.



Further known sources of error: the mesh of k-points or wave vectors.

## Inelastic neutron scattering of polymorph S70

The phonons here are calculated in the learned interatomic potential that was used for the structure search.

A neutron that creates a phonon loses that phonon's energy, so the scattering at each momentum transfer Q maps the spectrum. For one mode of angular frequency ω and eigenvector e, the strength is |Σ b·exp(−Q·U·Q/2)·(Q·e)/√m|²·(n + 1)·ħ/(2ω). Σ runs over the primitive cell's N atoms, b is the natural element's coherent scattering length in pymatgen's table, U the atom's mean square displacement, m its mass and n the mode's occupation. The dynamical matrix is taken at Q with the atoms' positions in its phases, so e already holds the phase factor through which the atoms interfere. S(Q, E) is the sum of the strengths in an energy bin, averaged over the directions of Q, and divided by N and by the bin's width. Modes under 0.1 THz are left out.

### Polymorph S70

The phonons are the learned potential's, from a supercell of 1560 atoms. In each of 40 shells of Q, 0.25 1/Å thick, 100 vectors were drawn at random. The table gives S(Q, E) in thousandths of fm² per meV and atom, averaged over ranges of Q in 1/Å. Empty rows are skipped. Below the optical modes the scattering comes from few of the vectors, and is the least sure. Warming fills the low modes, but its thermal factor also weakens every one-phonon line, so the warm spectrum can lie under the cold one at high energies.

| Energy (meV) | 20 K, Q 0 to 2 | 20 K, Q 2 to 4 | 20 K, Q 4 to 6 | 20 K, Q 6 to 8 | 20 K, Q 8 to 10 | 300 K, Q 2 to 10 |
| --- | --- | --- | --- | --- | --- | --- |
| 0.0 to 1.0 | 5.7 | 60.5 | 160.6 | 199.2 | 520.7 | 1184.5 |
| 1.0 to 2.0 | 5.2 | 101.5 | 251.3 | 327.4 | 657.6 | 1396.5 |
| 2.0 to 3.0 | 8.0 | 141.5 | 288.6 | 502.8 | 731.1 | 1434.5 |
| 3.0 to 4.0 | 11.9 | 171.2 | 398.6 | 716.4 | 1112.5 | 1623.6 |
| 4.0 to 5.0 | 12.3 | 171.0 | 435.3 | 762.6 | 1168.9 | 1464.9 |
| 5.0 to 6.0 | 10.6 | 117.2 | 288.1 | 488.6 | 718.8 | 807.1 |
| 6.0 to 7.0 | 10.6 | 129.7 | 323.9 | 579.2 | 838.1 | 807.6 |
| 7.0 to 8.1 | 12.3 | 141.8 | 363.7 | 641.4 | 918.2 | 811.4 |
| 8.1 to 9.1 | 8.4 | 91.4 | 231.2 | 419.4 | 595.2 | 446.7 |
| 9.1 to 10.1 | 13.4 | 118.9 | 299.4 | 507.9 | 753.3 | 490.0 |
| 10.1 to 11.1 | 9.6 | 105.3 | 244.6 | 428.9 | 649.5 | 421.3 |
| 11.1 to 12.1 | 9.6 | 99.8 | 243.6 | 433.4 | 643.3 | 381.8 |
| 12.1 to 13.1 | 11.6 | 110.8 | 285.7 | 514.3 | 753.5 | 441.2 |
| 13.1 to 14.1 | 11.0 | 93.1 | 231.8 | 416.8 | 594.4 | 336.4 |
| 14.1 to 15.1 | 9.6 | 86.9 | 214.2 | 392.4 | 565.5 | 314.4 |
| 15.1 to 16.1 | 11.6 | 94.7 | 229.2 | 391.6 | 602.6 | 307.7 |
| 16.1 to 17.1 | 9.9 | 78.0 | 192.8 | 348.1 | 513.4 | 248.7 |
| 17.1 to 18.1 | 14.5 | 107.0 | 280.9 | 479.2 | 673.8 | 335.5 |
| 18.1 to 19.1 | 9.8 | 65.1 | 173.0 | 301.2 | 420.7 | 190.6 |
| 19.1 to 20.1 | 9.5 | 70.5 | 181.1 | 316.1 | 436.3 | 214.4 |
| 20.1 to 21.1 | 11.1 | 69.3 | 176.6 | 324.8 | 458.5 | 203.3 |
| 21.1 to 22.2 | 8.8 | 54.0 | 136.2 | 237.2 | 372.7 | 157.1 |
| 22.2 to 23.2 | 8.9 | 52.1 | 137.4 | 239.7 | 352.8 | 164.3 |
| 23.2 to 24.2 | 6.1 | 40.5 | 99.1 | 177.4 | 270.1 | 112.6 |
| 24.2 to 25.2 | 7.1 | 40.5 | 105.2 | 184.4 | 283.8 | 115.3 |
| 25.2 to 26.2 | 7.8 | 43.3 | 106.3 | 200.0 | 297.4 | 128.7 |
| 26.2 to 27.2 | 7.4 | 39.0 | 102.6 | 191.3 | 277.3 | 118.9 |
| 27.2 to 28.2 | 7.1 | 40.3 | 109.6 | 192.2 | 283.4 | 117.2 |
| 28.2 to 29.2 | 6.7 | 40.9 | 98.2 | 195.0 | 270.1 | 101.2 |
| 29.2 to 30.2 | 6.5 | 34.7 | 94.8 | 172.0 | 246.2 | 82.4 |
| 30.2 to 31.2 | 8.7 | 42.4 | 109.0 | 200.7 | 287.4 | 104.5 |
| 31.2 to 32.2 | 8.2 | 41.5 | 109.9 | 198.1 | 281.4 | 97.9 |
| 32.2 to 33.2 | 8.1 | 38.0 | 104.7 | 181.4 | 260.2 | 84.5 |
| 33.2 to 34.2 | 7.4 | 36.3 | 95.4 | 171.0 | 258.5 | 80.9 |
| 34.2 to 35.2 | 5.3 | 27.5 | 77.0 | 129.4 | 189.8 | 64.4 |
| 35.2 to 36.3 | 6.1 | 30.0 | 78.5 | 143.5 | 216.7 | 69.6 |
| 36.3 to 37.3 | 2.6 | 14.3 | 34.8 | 64.0 | 94.3 | 25.3 |
| 37.3 to 38.3 | 3.3 | 15.4 | 43.8 | 74.2 | 109.0 | 28.0 |
| 38.3 to 39.3 | 0.3 | 1.5 | 4.4 | 7.9 | 12.4 | 3.0 |

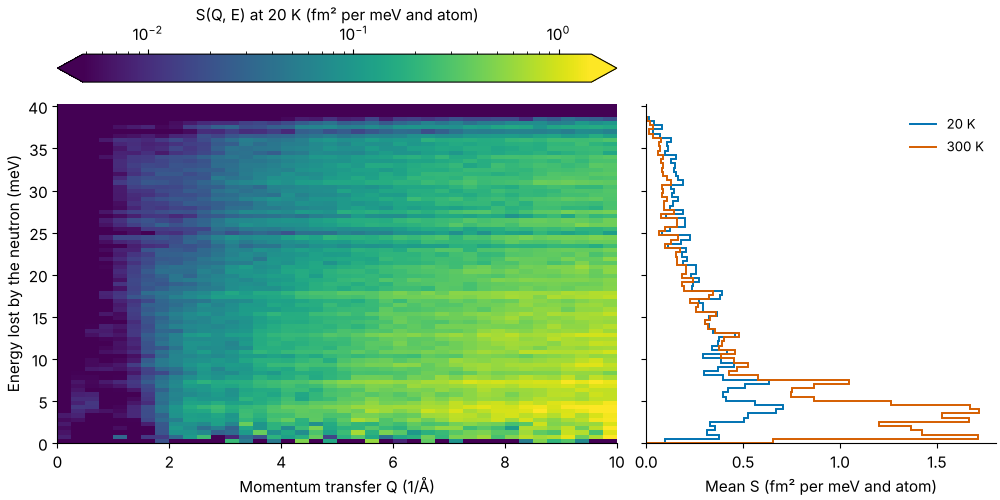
The coherent one-phonon scattering by a powder of S70 at 20 K (left, on a logarithmic scale), and its mean over Q from 2 to 10 1/Å at two temperatures (right). The speckle comes from sampling 100 vectors in each shell of Q.

These are the peaks of the mean spectrum at 20 K. A peak is a bin, 0.50 meV wide, that stands over three combined standard errors above the dip between it and any higher one. The search starts after the first bin that lies wholly above 0.1 THz, and at most the ten highest are listed.

| Energy (meV) | THz | S (fm² per meV and atom) | Standard error of S over ten batches of directions |
| --- | --- | --- | --- |
| 4.3 | 1.03 | 0.7076 | ±0.0180 |
| 7.3 | 1.77 | 0.6338 | ±0.0141 |
| 9.3 | 2.25 | 0.4523 | ±0.0095 |
| 10.8 | 2.62 | 0.4187 | ±0.0103 |
| 12.8 | 3.10 | 0.4566 | ±0.0103 |
| 15.4 | 3.71 | 0.3676 | ±0.0074 |
| 17.9 | 4.32 | 0.3896 | ±0.0054 |
| 19.4 | 4.69 | 0.2702 | ±0.0071 |
| 20.4 | 4.93 | 0.2591 | ±0.0041 |
| 24.4 | 5.90 | 0.2247 | ±0.0042 |

### Limits

As a test, six supercells were drawn from the harmonic phonons' own distribution of displacements, with zero-point motion. This is the rms force that the harmonic constants miss in them, as a share of the whole, at the first of 100, 300 and 600 K where it passes 40%. The test's supercell is smaller than the phonons', and has harmonic constants of its own. A large share need not shift an element's mean frequency much.

| T (K) | All atoms of S70 | Cl | Zn | Dy | Bi |
| --- | --- | --- | --- | --- | --- |
| 300 | 33% | 31% | 32% | 27% | 42% |
| 600 | 47% | 46% | 45% | 40% | 54% |

The bars cover the sampling alone. Incoherent scattering, absorption, scattering by several phonons and the modes' widths are left out, as is which Q and E an instrument can reach. For these phonons DFT's structure of S70 was relaxed afresh in the learned potential, which changed it by 0.3% in volume and up to 0.34 Å in an atom's place. The phonons are those of the result, which can differ from the search's structure too. With the force constants interpolated between the supercell's own wave vectors, S70 has imaginary modes down to 0.26i THz, which are left out of any sum that meets them. At q = (0, −1/2, 0) in the conventional cell's reciprocal axes, interpolation gives 0.26i THz, and a supercell that holds that wave vector gives 0.25 THz. So that mode is an artefact of the interpolation. In S70 47% of the rms force at 600 K isn't harmonic, so its values at that temperature and above are rough. For Bi in S70 42% of the rms force isn't harmonic at 300 K, so that element's motion is rough from there. No separate long-range electric term is added to the phonons, so the splitting of longitudinal from transverse optical modes is missing at Γ and rough near it. Neutrons are strongly absorbed by natural Dy, and that absorption is left out.

## Powder patterns and thermal motion of polymorph S70

DFT here is VASP in r²SCAN+rVV10.

The phonons here are calculated in the learned interatomic potential that was used for the structure search.

A powder pattern is how a laboratory would recognise the phase. The lines' places follow from the cell by Bragg's law, λ = 2d sin θ, and their strengths from the structure factor F = Σ f·exp(−2π² g·U·g)·exp(2πi g·r), summed over the atoms. Here g is the reciprocal vector of length 1/d, r an atom's place, U its tensor of mean square displacements, and f its scattering strength. For X-rays f starts at the atomic number and falls with sin θ/λ, and for neutrons it's a fixed length, which doesn't grow with the atomic number. Both come from standard tables for neutral, natural atoms. The wavelength is set to λ = 1.5406 Å (copper Kα₁) throughout.

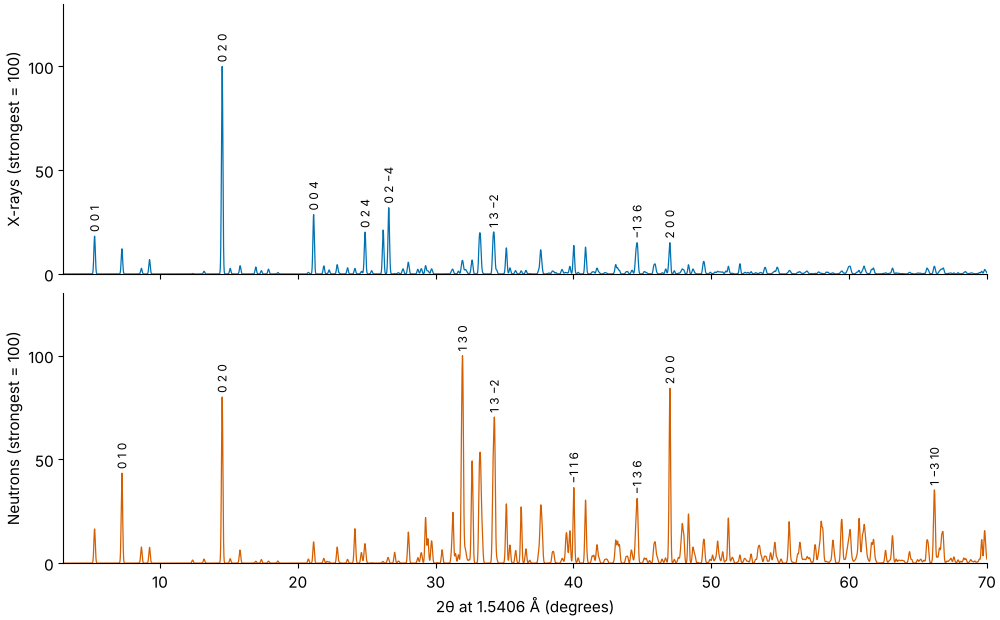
The calculated powder pattern of S70, for X-rays (top) and neutrons (bottom). Lines are given a full width of 0.12°, and some strong peaks are labelled, in the conventional cell of S70, by the reflection that adds the most at their top.

### Polymorph S70

DFT's static cell, in P1, has a = 3.844, b = 12.100 and c = 16.705 Å, with α = 86.1°, β = 90.0° and γ = 89.9°. The thermal strain comes from the learned potential's phonons in twelve strained cells. To first order it is the elastic compliance times Σ E·γ/V, where E is a mode's energy with its zero-point part, γ its Grüneisen tensor and V the volume. At 300 K that gives 0.48%, 1.01% and 0.73% along a, b and c. The cell then has a = 3.863, b = 12.222 and c = 16.827 Å, with α = 86.0°, β = 90.0° and γ = 90.2°, which is 2.2% larger in volume. The fractional coordinates are left as DFT's.

#### Thermal motion

An atom of mass m has U = Σ E·e·e*/(m·ω²), averaged over the mesh's wave vectors and summed over the branches, where E is a mode's energy with its zero-point part and e the atom's part of its eigenvector. These come from the learned potential's harmonic phonons, on a mesh of 20×6×4. A finite mesh misses a little of the longest waves' motion. At 300 K the distinct sites have the following, in Å², with B = 8π²U for the mean.

| Element and Wyckoff letter | x | y | z | Least U | Middle | Greatest | Mean U | B |
| --- | --- | --- | --- | --- | --- | --- | --- | --- |
| Cl a | 0.0614 | 0.9348 | 0.5452 | 0.0115 | 0.0168 | 0.0218 | 0.0167 | 1.32 |
| Cl a | 0.0661 | 0.2157 | 0.3104 | 0.0205 | 0.0276 | 0.0292 | 0.0258 | 2.04 |
| Cl a | 0.5604 | 0.4547 | 0.8371 | 0.0196 | 0.0256 | 0.0409 | 0.0287 | 2.26 |
| Cl a | 0.5613 | 0.0078 | 0.6941 | 0.0142 | 0.0158 | 0.0190 | 0.0163 | 1.29 |
| Cl a | 0.0609 | 0.9354 | 0.3595 | 0.0117 | 0.0178 | 0.0247 | 0.0181 | 1.43 |
| Cl a | 0.5617 | 0.7406 | 0.1122 | 0.0112 | 0.0161 | 0.0220 | 0.0164 | 1.30 |
| Cl a | 0.0620 | 0.6542 | 0.4694 | 0.0180 | 0.0195 | 0.0218 | 0.0198 | 1.56 |
| Cl a | 0.0577 | 0.2414 | 0.7470 | 0.0188 | 0.0245 | 0.0456 | 0.0296 | 2.34 |
| Cl a | 0.5601 | 0.4422 | 0.6092 | 0.0218 | 0.0247 | 0.0437 | 0.0301 | 2.37 |
| Cl a | 0.5622 | 0.7250 | 0.3035 | 0.0124 | 0.0176 | 0.0236 | 0.0179 | 1.41 |
| Cl a | 0.0619 | 0.2231 | 0.5209 | 0.0234 | 0.0244 | 0.0352 | 0.0277 | 2.19 |
| Cl a | 0.0611 | 0.9501 | 0.0410 | 0.0118 | 0.0151 | 0.0203 | 0.0157 | 1.24 |
| Cl a | 0.5586 | 0.1913 | 0.9434 | 0.0216 | 0.0254 | 0.0379 | 0.0283 | 2.23 |
| Cl a | 0.5657 | 0.4299 | 0.3858 | 0.0195 | 0.0257 | 0.0342 | 0.0265 | 2.09 |
| Cl a | 0.5609 | 0.0094 | 0.1989 | 0.0175 | 0.0191 | 0.0212 | 0.0193 | 1.52 |
| Cl a | 0.0614 | 0.9531 | 0.8574 | 0.0119 | 0.0147 | 0.0192 | 0.0153 | 1.21 |
| Cl a | 0.5619 | 0.7351 | 0.6250 | 0.0117 | 0.0166 | 0.0196 | 0.0160 | 1.26 |
| Cl a | 0.0619 | 0.6904 | 0.9587 | 0.0137 | 0.0165 | 0.0185 | 0.0162 | 1.28 |
| Cl a | 0.0579 | 0.2470 | 0.1128 | 0.0194 | 0.0246 | 0.0332 | 0.0257 | 2.03 |
| Cl a | 0.5585 | 0.4649 | 0.0404 | 0.0182 | 0.0231 | 0.0301 | 0.0238 | 1.88 |
| Cl a | 0.5621 | 0.7521 | 0.8033 | 0.0116 | 0.0146 | 0.0194 | 0.0152 | 1.20 |
| Cl a | 0.0649 | 0.5052 | 0.2172 | 0.0215 | 0.0243 | 0.0311 | 0.0256 | 2.02 |
| Zn a | 0.5565 | 0.3455 | 0.7314 | 0.0204 | 0.0212 | 0.0281 | 0.0232 | 1.83 |
| Zn a | 0.5612 | 0.3262 | 0.5057 | 0.0234 | 0.0247 | 0.0283 | 0.0255 | 2.01 |
| Dy a | 0.0618 | 0.8573 | 0.7054 | 0.0092 | 0.0108 | 0.0193 | 0.0131 | 1.03 |
| Dy a | 0.5615 | 0.8418 | 0.9545 | 0.0087 | 0.0105 | 0.0215 | 0.0136 | 1.07 |
| Bi a | 0.0589 | 0.8515 | 0.2056 | 0.0126 | 0.0222 | 0.0283 | 0.0210 | 1.66 |
| Bi a | 0.5618 | 0.8115 | 0.4589 | 0.0129 | 0.0239 | 0.0256 | 0.0208 | 1.64 |
| Bi a | 0.5781 | 0.3470 | 0.2385 | 0.0157 | 0.0263 | 0.0275 | 0.0232 | 1.83 |
| Bi a | 0.0524 | 0.3461 | 0.9669 | 0.0143 | 0.0206 | 0.0283 | 0.0211 | 1.66 |

| T (K) | Mean U of Cl | Mean U of Zn | Mean U of Dy | Mean U of Bi |
| --- | --- | --- | --- | --- |
| 0 | 0.0037 | 0.0029 | 0.0014 | 0.0017 |
| 100 | 0.0081 | 0.0086 | 0.0046 | 0.0073 |
| 200 | 0.0147 | 0.0164 | 0.0089 | 0.0144 |
| 300 | 0.0216 | 0.0244 | 0.0133 | 0.0215 |
| 400 | 0.0285 | 0.0324 | 0.0177 | 0.0286 |
| 600 | 0.0426 | 0.0484 | 0.0265 | 0.0429 |
| 900 | 0.0637 | 0.0726 | 0.0397 | 0.0644 |

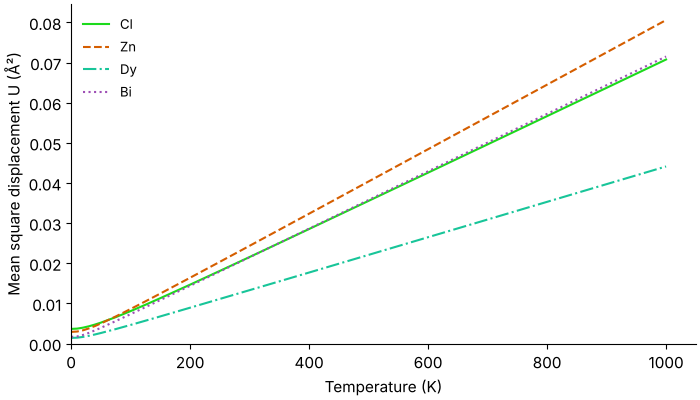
The harmonic mean square displacement along one direction in S70, averaged over directions and over each element's atoms. What remains at 0 K is zero-point motion.

#### The strongest X-ray line, worked through

For 0 2 0, d = 6.0966 Å, so 2θ = 14.52° and sin θ/λ = 0.0820 per Å. Each element's sum is over its atoms in the calculated cell of 30, and holds their phases and thermal factors.

| Element | f (electrons) | Sum, real part | Imaginary part |
| --- | --- | --- | --- |
| Cl | 15.76 | −0.467 | −0.934 |
| Zn | 28.54 | −0.924 | −1.724 |
| Dy | 62.84 | −0.618 | −1.870 |
| Bi | 79.81 | −1.683 | −3.478 |

Adding f times each sum gives |F| = 503.5 electrons. The line's strength is |F|² times the number of equivalent reflections, 2, times the Lorentz and polarisation factor (1 + cos²2θ)/(sin²θ·cos θ) = 122.3. Neutrons have the same form without the factor 1 + cos²2θ.

#### Lines

From 2θ = 3.1° to 70°, 375 distinct reflections reach 1% of the strongest for X-rays or for neutrons. These are the 150 strongest. Reflections that overlap are listed apart.

| h k l | d (Å) | 2θ (°) | Equivalents | X-ray F (electrons) | X-ray strength (strongest = 100) | Neutron F (fm) | Neutron strength (strongest = 100) |
| --- | --- | --- | --- | --- | --- | --- | --- |
| 0 0 1 | 16.7868 | 5.26 | 2 | 77.2 | 18.2 | 14.4 | 20.6 |
| 0 1 0 | 12.1931 | 7.24 | 2 | 86.7 | 12.1 | 32.1 | 54.1 |
| 0 1 1 | 10.2071 | 8.66 | 2 | 49.3 | 2.7 | 16.3 | 9.7 |
| 0 1 −1 | 9.5557 | 9.25 | 2 | 83.9 | 6.9 | 17.2 | 9.5 |
| 0 2 0 | 6.0966 | 14.52 | 2 | 503.5 | 100.0 | 87.1 | 100.0 |
| 0 2 −1 | 5.6071 | 15.79 | 2 | 34.6 | 0.4 | 19.3 | 4.1 |
| 0 0 3 | 5.5956 | 15.83 | 2 | 104.7 | 3.6 | 19.3 | 4.1 |
| 0 0 4 | 4.1967 | 21.15 | 2 | 396.2 | 28.6 | 45.1 | 12.8 |
| 0 1 −4 | 3.8863 | 22.86 | 2 | 162.7 | 4.1 | 39.6 | 8.5 |
| 1 −1 0 | 3.6855 | 24.13 | 2 | 92.9 | 1.2 | 46.9 | 10.7 |
| 1 1 0 | 3.6798 | 24.17 | 2 | 108.9 | 1.6 | 48.6 | 11.5 |
| 0 2 4 | 3.5744 | 24.89 | 2 | 374.1 | 18.1 | 41.8 | 8.1 |
| −1 1 2 | 3.4009 | 26.18 | 2 | 308.2 | 11.1 | 6.3 | 0.2 |
| 1 1 2 | 3.3963 | 26.22 | 2 | 304.9 | 10.8 | 5.8 | 0.1 |
| 0 2 −4 | 3.3502 | 26.59 | 2 | 327.0 | 12.1 | 21.0 | 1.8 |
| 1 −1 2 | 3.3487 | 26.60 | 2 | 311.1 | 10.9 | 6.2 | 0.2 |
| 1 1 −2 | 3.3446 | 26.63 | 2 | 315.1 | 11.2 | 5.7 | 0.1 |
| 0 1 5 | 3.2958 | 27.03 | 2 | 37.7 | 0.2 | 40.8 | 6.5 |
| 0 1 −5 | 3.1810 | 28.03 | 2 | 123.1 | 1.5 | 57.3 | 12.0 |
| −1 2 2 | 3.0835 | 28.93 | 2 | 126.0 | 1.5 | 33.9 | 4.0 |
| 1 2 2 | 3.0768 | 29.00 | 2 | 130.8 | 1.6 | 33.1 | 3.8 |
| 0 4 0 | 3.0483 | 29.27 | 2 | 198.2 | 3.6 | 81.0 | 22.1 |
| 0 2 5 | 3.0309 | 29.45 | 2 | 72.2 | 0.5 | 62.3 | 13.0 |
| 1 −2 2 | 3.0070 | 29.69 | 2 | 131.6 | 1.5 | 50.5 | 8.4 |
| 1 2 −2 | 3.0010 | 29.75 | 2 | 124.4 | 1.4 | 48.4 | 7.7 |
| 0 4 2 | 2.9310 | 30.47 | 2 | 16.3 | 0.0 | 50.6 | 8.0 |
| −1 2 3 | 2.8682 | 31.16 | 2 | 116.1 | 1.1 | 40.0 | 4.8 |
| 1 2 3 | 2.8627 | 31.22 | 2 | 97.2 | 0.8 | 38.2 | 4.4 |
| 0 2 −5 | 2.8585 | 31.27 | 2 | 137.8 | 1.5 | 95.0 | 26.9 |
| 0 3 −4 | 2.8235 | 31.66 | 2 | 133.1 | 1.4 | 41.7 | 5.1 |
| 1 −3 0 | 2.8038 | 31.89 | 2 | 227.3 | 4.0 | 135.8 | 53.0 |
| 0 4 −2 | 2.8036 | 31.90 | 2 | 32.7 | 0.1 | 53.7 | 8.3 |
| −1 1 4 | 2.7985 | 31.95 | 2 | 65.3 | 0.3 | 94.4 | 25.5 |
| 1 3 0 | 2.7963 | 31.98 | 2 | 245.6 | 4.6 | 138.9 | 55.2 |
| 1 1 4 | 2.7958 | 31.99 | 2 | 53.9 | 0.2 | 92.3 | 24.3 |
| −1 3 1 | 2.7872 | 32.09 | 2 | 125.6 | 1.2 | 45.5 | 5.9 |
| 1 3 1 | 2.7798 | 32.17 | 2 | 138.7 | 1.4 | 46.8 | 6.2 |
| 1 −3 1 | 2.7442 | 32.60 | 2 | 195.5 | 2.8 | 69.5 | 13.3 |
| 1 −1 4 | 2.7408 | 32.65 | 2 | 156.2 | 1.8 | 91.8 | 23.2 |
| 1 1 −4 | 2.7387 | 32.67 | 2 | 142.3 | 1.5 | 90.1 | 22.3 |
| 1 3 −1 | 2.7373 | 32.69 | 2 | 179.1 | 2.3 | 65.7 | 11.8 |
| −1 3 2 | 2.6984 | 33.17 | 2 | 448.9 | 14.2 | 131.3 | 46.0 |
| 1 3 2 | 2.6917 | 33.26 | 2 | 444.6 | 13.8 | 131.1 | 45.6 |
| 0 1 −6 | 2.6867 | 33.32 | 2 | 149.8 | 1.6 | 75.1 | 14.9 |
| 0 3 5 | 2.6812 | 33.39 | 2 | 84.8 | 0.5 | 71.8 | 13.6 |
| 1 −3 2 | 2.6219 | 34.17 | 2 | 443.8 | 13.0 | 127.4 | 41.0 |
| 1 3 −2 | 2.6159 | 34.25 | 2 | 447.7 | 13.1 | 128.6 | 41.6 |
| 0 2 6 | 2.6123 | 34.30 | 2 | 235.8 | 3.6 | 141.2 | 50.1 |
| −1 3 3 | 2.5561 | 35.08 | 2 | 164.9 | 1.7 | 45.5 | 5.0 |
| 0 4 4 | 2.5518 | 35.14 | 2 | 411.7 | 10.5 | 110.2 | 29.1 |
| 1 3 3 | 2.5504 | 35.16 | 2 | 144.7 | 1.3 | 42.9 | 4.4 |
| 1 0 −5 | 2.5342 | 35.39 | 2 | 134.5 | 1.1 | 45.8 | 5.0 |
| 1 0 5 | 2.5340 | 35.39 | 2 | 147.4 | 1.3 | 46.8 | 5.2 |
| 0 3 −5 | 2.5047 | 35.82 | 2 | 108.3 | 0.7 | 48.4 | 5.4 |
| 0 2 −6 | 2.4786 | 36.21 | 2 | 161.5 | 1.5 | 122.1 | 33.8 |
| 1 −1 5 | 2.4564 | 36.55 | 2 | 122.3 | 0.9 | 41.8 | 3.9 |
| 1 1 −5 | 2.4549 | 36.58 | 2 | 118.0 | 0.8 | 41.6 | 3.9 |
| 1 −4 0 | 2.3961 | 37.50 | 2 | 132.1 | 0.9 | 44.2 | 4.2 |
| 0 4 −4 | 2.3889 | 37.62 | 2 | 387.5 | 8.0 | 98.6 | 20.6 |
| −1 3 4 | 2.3846 | 37.69 | 2 | 33.9 | 0.1 | 50.6 | 5.4 |
| 0 3 6 | 2.3829 | 37.72 | 2 | 107.7 | 0.6 | 66.6 | 9.3 |
| 1 3 4 | 2.3799 | 37.77 | 2 | 39.4 | 0.1 | 48.7 | 5.0 |
| −1 4 2 | 2.3379 | 38.47 | 2 | 135.1 | 0.9 | 52.2 | 5.6 |
| 1 4 2 | 2.3321 | 38.57 | 2 | 141.9 | 1.0 | 53.3 | 5.8 |
| 1 −3 4 | 2.2815 | 39.46 | 2 | 96.6 | 0.4 | 77.8 | 11.8 |
| 1 3 −4 | 2.2776 | 39.54 | 2 | 86.4 | 0.4 | 76.9 | 11.4 |
| 1 0 −6 | 2.2660 | 39.75 | 2 | 180.9 | 1.5 | 63.9 | 7.8 |
| 1 0 6 | 2.2659 | 39.75 | 2 | 189.9 | 1.7 | 66.0 | 8.3 |
| −1 1 6 | 2.2513 | 40.02 | 2 | 393.3 | 7.2 | 111.4 | 23.5 |
| 1 1 6 | 2.2499 | 40.04 | 2 | 384.8 | 6.9 | 110.6 | 23.1 |
| 1 −1 6 | 2.2062 | 40.87 | 2 | 371.8 | 6.1 | 98.0 | 17.5 |
| 1 1 −6 | 2.2051 | 40.89 | 2 | 382.1 | 6.5 | 100.5 | 18.4 |
| 0 5 4 | 2.1749 | 41.49 | 2 | 152.7 | 1.0 | 50.4 | 4.5 |
| −1 2 6 | 2.1652 | 41.68 | 2 | 180.5 | 1.4 | 56.3 | 5.6 |
| 1 2 6 | 2.1628 | 41.73 | 2 | 187.9 | 1.5 | 57.5 | 5.8 |
| 0 0 8 | 2.0984 | 43.07 | 2 | 323.7 | 4.1 | 86.7 | 12.5 |
| 0 1 8 | 2.0923 | 43.20 | 2 | 266.6 | 2.8 | 85.9 | 12.2 |
| 1 −2 6 | 2.0871 | 43.32 | 2 | 159.4 | 1.0 | 60.9 | 6.1 |
| 1 2 −6 | 2.0851 | 43.36 | 2 | 150.5 | 0.9 | 58.7 | 5.7 |
| 0 5 −4 | 2.0478 | 44.19 | 2 | 117.1 | 0.5 | 63.7 | 6.5 |
| 1 −4 4 | 2.0337 | 44.52 | 2 | 177.9 | 1.2 | 55.7 | 4.9 |
| −1 5 2 | 2.0327 | 44.54 | 2 | 316.5 | 3.7 | 75.3 | 8.9 |
| 1 4 −4 | 2.0299 | 44.60 | 2 | 159.2 | 0.9 | 53.2 | 4.4 |
| −1 3 6 | 2.0296 | 44.61 | 2 | 331.5 | 4.0 | 85.6 | 11.5 |
| 1 5 2 | 2.0279 | 44.65 | 2 | 312.2 | 3.5 | 74.8 | 8.7 |
| 1 3 6 | 2.0266 | 44.68 | 2 | 323.9 | 3.8 | 85.3 | 11.4 |
| 1 −5 2 | 1.9781 | 45.84 | 2 | 320.9 | 3.5 | 77.6 | 9.0 |
| 1 5 −2 | 1.9738 | 45.94 | 2 | 323.3 | 3.6 | 77.7 | 9.0 |
| 1 −3 6 | 1.9347 | 46.92 | 2 | 308.5 | 3.1 | 65.8 | 6.2 |
| 1 3 −6 | 1.9324 | 46.98 | 2 | 316.4 | 3.2 | 66.7 | 6.4 |
| 2 0 0 | 1.9315 | 47.01 | 2 | 582.4 | 11.0 | 261.3 | 97.6 |
| 1 −4 5 | 1.9020 | 47.78 | 2 | 117.6 | 0.4 | 56.3 | 4.4 |
| 1 4 −5 | 1.8989 | 47.86 | 2 | 109.2 | 0.4 | 56.7 | 4.5 |
| −1 5 4 | 1.8972 | 47.91 | 2 | 214.0 | 1.4 | 102.1 | 14.4 |
| 1 5 4 | 1.8933 | 48.02 | 2 | 220.2 | 1.5 | 101.9 | 14.3 |
| 0 6 4 | 1.8808 | 48.35 | 2 | 381.2 | 4.4 | 147.3 | 29.6 |
| 0 6 −3 | 1.8690 | 48.68 | 2 | 207.9 | 1.3 | 73.9 | 7.4 |
| 2 −2 0 | 1.8427 | 49.42 | 2 | 370.6 | 4.0 | 80.3 | 8.5 |
| 2 2 0 | 1.8399 | 49.50 | 2 | 369.3 | 3.9 | 79.9 | 8.4 |
| 0 2 9 | 1.8192 | 50.10 | 2 | 66.7 | 0.1 | 61.4 | 4.8 |
| 1 1 −8 | 1.8067 | 50.47 | 2 | 88.0 | 0.2 | 55.4 | 3.9 |
| 0 6 5 | 1.7944 | 50.84 | 2 | 129.6 | 0.5 | 60.3 | 4.6 |
| 0 6 −4 | 1.7813 | 51.25 | 2 | 360.5 | 3.5 | 145.3 | 26.1 |
| 1 −5 5 | 1.7144 | 53.40 | 2 | 74.5 | 0.1 | 80.9 | 7.6 |
| 1 5 −5 | 1.7116 | 53.49 | 2 | 66.8 | 0.1 | 80.3 | 7.4 |
| 0 6 −5 | 1.6875 | 54.32 | 2 | 69.1 | 0.1 | 72.0 | 5.8 |
| 1 −1 9 | 1.6503 | 55.65 | 2 | 91.1 | 0.2 | 77.8 | 6.5 |
| 1 1 −9 | 1.6499 | 55.66 | 2 | 86.7 | 0.2 | 76.5 | 6.3 |
| 0 7 4 | 1.6498 | 55.67 | 2 | 153.7 | 0.5 | 79.2 | 6.8 |
| 2 −4 0 | 1.6335 | 56.27 | 2 | 183.1 | 0.7 | 68.6 | 5.0 |
| 2 4 0 | 1.6296 | 56.42 | 2 | 181.2 | 0.7 | 69.2 | 5.1 |
| 2 −2 5 | 1.6013 | 57.51 | 2 | 82.8 | 0.1 | 82.5 | 7.0 |
| 2 2 −5 | 1.5995 | 57.58 | 2 | 100.3 | 0.2 | 82.9 | 7.1 |
| 1 −7 0 | 1.5895 | 57.97 | 2 | 74.4 | 0.1 | 128.7 | 16.8 |
| 1 7 0 | 1.5863 | 58.10 | 2 | 63.2 | 0.1 | 128.6 | 16.7 |
| 2 −1 6 | 1.5687 | 58.82 | 2 | 123.7 | 0.3 | 72.5 | 5.2 |
| 2 1 −6 | 1.5679 | 58.85 | 2 | 96.5 | 0.2 | 67.0 | 4.5 |
| 2 3 5 | 1.5659 | 58.94 | 2 | 70.0 | 0.1 | 64.8 | 4.2 |
| −2 2 6 | 1.5540 | 59.43 | 2 | 161.7 | 0.5 | 128.5 | 16.1 |
| 2 2 6 | 1.5522 | 59.51 | 2 | 174.6 | 0.6 | 127.7 | 15.9 |
| −2 4 4 | 1.5418 | 59.95 | 2 | 322.5 | 1.9 | 99.4 | 9.5 |
| 2 4 4 | 1.5384 | 60.09 | 2 | 311.4 | 1.8 | 98.4 | 9.3 |
| 2 −2 6 | 1.5243 | 60.71 | 2 | 107.1 | 0.2 | 108.4 | 11.1 |
| 0 8 0 | 1.5241 | 60.72 | 2 | 271.9 | 1.3 | 94.3 | 8.4 |
| 2 2 −6 | 1.5228 | 60.78 | 2 | 122.7 | 0.3 | 113.5 | 12.2 |
| 0 8 2 | 1.5182 | 60.98 | 2 | 188.2 | 0.6 | 93.6 | 8.2 |
| −1 5 8 | 1.5168 | 61.04 | 2 | 164.8 | 0.5 | 71.3 | 4.8 |
| 0 4 10 | 1.5155 | 61.10 | 2 | 53.7 | 0.1 | 81.9 | 6.3 |
| 0 3 −10 | 1.5150 | 61.12 | 2 | 67.7 | 0.1 | 66.0 | 4.1 |
| 1 5 8 | 1.5148 | 61.13 | 2 | 169.1 | 0.5 | 71.3 | 4.8 |
| 0 6 8 | 1.5131 | 61.21 | 2 | 235.0 | 1.0 | 95.9 | 8.6 |
| 2 −4 4 | 1.5035 | 61.64 | 2 | 298.6 | 1.6 | 89.6 | 7.4 |
| 2 4 −4 | 1.5005 | 61.78 | 2 | 307.7 | 1.7 | 90.8 | 7.6 |
| 0 8 −2 | 1.4817 | 62.65 | 2 | 162.0 | 0.4 | 89.6 | 7.2 |
| −1 3 10 | 1.4716 | 63.13 | 2 | 251.8 | 1.1 | 88.1 | 6.9 |
| 1 3 10 | 1.4705 | 63.18 | 2 | 244.3 | 1.0 | 86.3 | 6.6 |
| 2 0 −8 | 1.4212 | 65.64 | 2 | 266.0 | 1.1 | 79.8 | 5.4 |
| 2 0 8 | 1.4211 | 65.65 | 2 | 252.0 | 1.0 | 79.7 | 5.4 |
| −2 1 8 | 1.4196 | 65.72 | 2 | 207.7 | 0.7 | 78.6 | 5.2 |
| 2 1 8 | 1.4189 | 65.76 | 2 | 213.1 | 0.7 | 78.6 | 5.2 |
| 0 6 −8 | 1.4118 | 66.14 | 2 | 207.8 | 0.6 | 77.9 | 5.1 |
| −1 4 10 | 1.4115 | 66.15 | 2 | 215.5 | 0.7 | 93.6 | 7.3 |
| 1 −3 10 | 1.4108 | 66.18 | 2 | 286.0 | 1.2 | 141.4 | 16.7 |
| 1 4 10 | 1.4101 | 66.22 | 2 | 217.0 | 0.7 | 95.4 | 7.6 |
| 1 3 −10 | 1.4100 | 66.23 | 2 | 292.1 | 1.3 | 141.3 | 16.7 |
| 0 1 12 | 1.4008 | 66.72 | 2 | 271.8 | 1.1 | 125.3 | 13.0 |
| 0 0 12 | 1.3989 | 66.82 | 2 | 240.1 | 0.8 | 126.5 | 13.2 |
| −2 6 4 | 1.3492 | 69.63 | 2 | 307.4 | 1.3 | 134.6 | 14.1 |
| 2 6 4 | 1.3458 | 69.83 | 2 | 297.1 | 1.2 | 133.8 | 13.9 |
| 2 −6 3 | 1.3448 | 69.89 | 2 | 172.5 | 0.4 | 69.2 | 3.7 |

### Limits

As a test, six supercells were drawn from the harmonic phonons' own distribution of displacements, with zero-point motion. This is the rms force that the harmonic constants miss in them, as a share of the whole, at the first of 100, 300 and 600 K where it passes 40%. The test's supercell is smaller than the phonons', and has harmonic constants of its own. A large share need not shift an element's mean frequency much.

| T (K) | All atoms of S70 | Cl | Zn | Dy | Bi |
| --- | --- | --- | --- | --- | --- |
| 300 | 33% | 31% | 32% | 27% | 42% |
| 600 | 47% | 46% | 45% | 40% | 54% |

Texture, absorption, anomalous scattering and diffuse scattering are left out. The peaks' angles have no error bar, since the learned potential's relaxed structure is too far from DFT's for their lines to be compared. Neutrons are strongly absorbed by natural Dy, and that absorption is left out. For these phonons DFT's structure of S70 was relaxed afresh in the learned potential, which changed it by 0.3% in volume and up to 0.34 Å in an atom's place. Only the thermal motion and expansion come from the result, which can differ from the search's structure too. With the force constants interpolated between the supercell's own wave vectors, S70 has imaginary modes down to 0.26i THz, which are left out of any sum that meets them. At q = (0, −1/2, 0) in the conventional cell's reciprocal axes, interpolation gives 0.26i THz, and a supercell that holds that wave vector gives 0.25 THz. So that mode is an artefact of the interpolation. In S70 47% of the rms force at 600 K isn't harmonic, so its values at that temperature and above are rough. For Bi in S70 42% of the rms force isn't harmonic at 300 K, so that element's motion is rough from there. No separate long-range electric term is added to the phonons, so the splitting of longitudinal from transverse optical modes is missing at Γ and rough near it.



Further known sources of error: the mesh of k-points or wave vectors; the form of the fit or interpolation.

## Local structure and the atoms' vibrations of polymorph S70

The phonons here are calculated in the learned interatomic potential that was used for the structure search.

Total scattering and X-ray absorption fine structure see distances between atoms, blurred by vibration. Neighbours tend to move together, so the blur is less than their separate motions would give. For two atoms joined by the unit vector d, the mean square relative displacement is σ² = d·U₁·d + d·U₂·d − 2⟨(d·u₁)(d·u₂)⟩, where U is an atom's own mean square displacement and the last term is summed over all the phonons with their phases.

### Polymorph S70

The phonons are the learned potential's, from a supercell of 1560 atoms and a mesh of 20×6×4 wave vectors. Distances are those of its static structure, with no thermal expansion.

#### Near contacts

Each row is a set of contacts that symmetry makes equal, in the first shell of its two elements. Two elements are listed if their shortest distance is within 1.25 times the larger of their nearest-neighbour distances. A shell ends at the widest gap in their distances that begins within 1.35 times the shortest. σ² is in Å². The last column is the share of the two atoms' separate motion at 300 K that their moving together removes.

| Pair | Length (Å) | In the primitive cell | σ² at 20 K | σ² at 100 K | σ² at 200 K | σ² at 300 K | σ² at 450 K | σ² at 600 K | Correlation |
| --- | --- | --- | --- | --- | --- | --- | --- | --- | --- |
| Zn–Cl | 2.266 | 1 | 0.0026 | 0.0028 | 0.0036 | 0.0048 | 0.0067 | 0.0087 | 89% |
| Zn–Cl | 2.294 | 1 | 0.0027 | 0.0029 | 0.0039 | 0.0051 | 0.0072 | 0.0094 | 89% |
| Zn–Cl | 2.299 | 1 | 0.0028 | 0.0030 | 0.0039 | 0.0052 | 0.0074 | 0.0096 | 89% |
| Zn–Cl | 2.300 | 1 | 0.0028 | 0.0030 | 0.0040 | 0.0054 | 0.0076 | 0.0099 | 89% |
| Zn–Cl | 2.302 | 1 | 0.0029 | 0.0033 | 0.0045 | 0.0061 | 0.0087 | 0.0114 | 87% |
| Zn–Cl | 2.307 | 1 | 0.0028 | 0.0030 | 0.0041 | 0.0054 | 0.0077 | 0.0100 | 87% |
| Zn–Cl | 2.307 | 1 | 0.0028 | 0.0031 | 0.0041 | 0.0055 | 0.0078 | 0.0102 | 89% |
| Zn–Cl | 2.310 | 1 | 0.0028 | 0.0031 | 0.0041 | 0.0055 | 0.0078 | 0.0102 | 87% |
| Dy–Cl | 2.647 | 1 | 0.0026 | 0.0029 | 0.0041 | 0.0056 | 0.0080 | 0.0105 | 80% |
| Dy–Cl | 2.652 | 1 | 0.0026 | 0.0029 | 0.0042 | 0.0057 | 0.0082 | 0.0108 | 80% |
| Dy–Cl | 2.654 | 1 | 0.0026 | 0.0030 | 0.0042 | 0.0058 | 0.0083 | 0.0109 | 81% |
| Dy–Cl | 2.661 | 1 | 0.0027 | 0.0030 | 0.0043 | 0.0060 | 0.0086 | 0.0112 | 80% |
| Dy–Cl | 2.760 | 1 | 0.0031 | 0.0040 | 0.0062 | 0.0087 | 0.0127 | 0.0167 | 66% |
| Dy–Cl | 2.779 | 1 | 0.0031 | 0.0040 | 0.0062 | 0.0087 | 0.0127 | 0.0168 | 66% |
| Dy–Cl | 2.780 | 1 | 0.0031 | 0.0041 | 0.0064 | 0.0090 | 0.0131 | 0.0173 | 64% |
| Dy–Cl | 2.787 | 1 | 0.0032 | 0.0041 | 0.0064 | 0.0090 | 0.0131 | 0.0173 | 66% |
| Dy–Cl | 2.790 | 1 | 0.0033 | 0.0044 | 0.0071 | 0.0101 | 0.0147 | 0.0195 | 61% |
| Dy–Cl | 2.792 | 1 | 0.0034 | 0.0045 | 0.0073 | 0.0103 | 0.0151 | 0.0200 | 62% |
| Dy–Cl | 2.801 | 1 | 0.0033 | 0.0043 | 0.0068 | 0.0096 | 0.0140 | 0.0186 | 64% |
| Dy–Cl | 2.810 | 1 | 0.0034 | 0.0044 | 0.0070 | 0.0099 | 0.0145 | 0.0192 | 63% |
| Dy–Cl | 2.821 | 1 | 0.0033 | 0.0045 | 0.0072 | 0.0102 | 0.0149 | 0.0197 | 59% |
| Dy–Cl | 2.830 | 1 | 0.0035 | 0.0048 | 0.0079 | 0.0113 | 0.0165 | 0.0219 | 57% |
| Dy–Cl | 2.831 | 1 | 0.0037 | 0.0053 | 0.0088 | 0.0127 | 0.0186 | 0.0247 | 55% |
| Dy–Cl | 2.855 | 1 | 0.0036 | 0.0051 | 0.0083 | 0.0119 | 0.0175 | 0.0232 | 52% |
| Bi–Cl | 2.537 | 1 | 0.0023 | 0.0026 | 0.0037 | 0.0050 | 0.0072 | 0.0094 | 87% |
| Bi–Cl | 2.539 | 1 | 0.0022 | 0.0026 | 0.0037 | 0.0050 | 0.0071 | 0.0093 | 87% |
| Bi–Cl | 2.543 | 1 | 0.0023 | 0.0026 | 0.0037 | 0.0051 | 0.0073 | 0.0095 | 88% |
| Bi–Cl | 2.543 | 1 | 0.0023 | 0.0026 | 0.0037 | 0.0050 | 0.0071 | 0.0093 | 88% |
| Bi–Cl | 2.569 | 1 | 0.0024 | 0.0028 | 0.0041 | 0.0056 | 0.0081 | 0.0106 | 85% |
| Bi–Cl | 2.571 | 1 | 0.0024 | 0.0029 | 0.0042 | 0.0057 | 0.0082 | 0.0108 | 87% |
| Bi–Cl | 2.616 | 1 | 0.0028 | 0.0038 | 0.0060 | 0.0085 | 0.0123 | 0.0163 | 80% |
| Bi–Cl | 2.672 | 1 | 0.0032 | 0.0051 | 0.0085 | 0.0122 | 0.0180 | 0.0238 | 68% |
| Bi–Cl | 2.682 | 1 | 0.0032 | 0.0051 | 0.0086 | 0.0123 | 0.0181 | 0.0240 | 66% |
| Bi–Cl | 2.688 | 1 | 0.0031 | 0.0046 | 0.0074 | 0.0107 | 0.0156 | 0.0206 | 68% |
| Bi–Cl | 2.696 | 1 | 0.0032 | 0.0046 | 0.0074 | 0.0106 | 0.0156 | 0.0206 | 77% |
| Bi–Cl | 2.698 | 1 | 0.0031 | 0.0048 | 0.0079 | 0.0114 | 0.0167 | 0.0221 | 66% |
| Bi–Cl | 2.853 | 1 | 0.0043 | 0.0082 | 0.0147 | 0.0215 | 0.0319 | 0.0424 | 39% |
| Bi–Cl | 2.890 | 1 | 0.0047 | 0.0097 | 0.0177 | 0.0259 | 0.0386 | 0.0512 | 30% |
| Bi–Cl | 2.901 | 1 | 0.0046 | 0.0097 | 0.0177 | 0.0261 | 0.0388 | 0.0515 | 32% |
| Bi–Cl | 2.902 | 1 | 0.0041 | 0.0064 | 0.0110 | 0.0159 | 0.0235 | 0.0311 | 58% |
| Bi–Cl | 2.918 | 1 | 0.0041 | 0.0065 | 0.0112 | 0.0162 | 0.0240 | 0.0318 | 58% |
| Bi–Cl | 2.927 | 1 | 0.0041 | 0.0061 | 0.0103 | 0.0150 | 0.0221 | 0.0293 | 66% |
| Bi–Cl | 2.930 | 1 | 0.0047 | 0.0085 | 0.0151 | 0.0222 | 0.0329 | 0.0436 | 52% |
| Bi–Cl | 2.932 | 1 | 0.0040 | 0.0060 | 0.0102 | 0.0148 | 0.0218 | 0.0289 | 65% |
| Bi–Cl | 2.935 | 1 | 0.0042 | 0.0061 | 0.0105 | 0.0152 | 0.0224 | 0.0297 | 68% |
| Bi–Cl | 2.939 | 1 | 0.0040 | 0.0059 | 0.0099 | 0.0144 | 0.0212 | 0.0281 | 68% |
| Bi–Cl | 2.945 | 1 | 0.0043 | 0.0070 | 0.0122 | 0.0178 | 0.0263 | 0.0349 | 60% |
| Bi–Cl | 2.972 | 1 | 0.0050 | 0.0109 | 0.0200 | 0.0295 | 0.0438 | 0.0583 | 24% |
| Bi–Cl | 3.067 | 1 | 0.0044 | 0.0076 | 0.0133 | 0.0194 | 0.0288 | 0.0382 | 44% |
| Bi–Cl | 3.074 | 1 | 0.0046 | 0.0083 | 0.0148 | 0.0217 | 0.0322 | 0.0427 | 42% |
| Bi–Cl | 3.123 | 1 | 0.0050 | 0.0091 | 0.0164 | 0.0241 | 0.0358 | 0.0476 | 37% |
| Bi–Cl | 3.131 | 1 | 0.0051 | 0.0093 | 0.0167 | 0.0245 | 0.0364 | 0.0483 | 37% |

Where a shell is narrow, a measurement sees its thermal σ² and the static variance of its lengths added together. By kind, and split at any gap of over 0.2 Å, these are:

| Pair | Contacts in the primitive cell | Mean length (Å) | Static variance (Å²) | Thermal σ² at 20 K (Å²) | At 300 K | Range of lengths (Å) | Range of σ² at 300 K |
| --- | --- | --- | --- | --- | --- | --- | --- |
| Zn–Cl | 8 | 2.298 | 0.0002 | 0.0028 | 0.0054 | 2.266 to 2.310 | 0.0048 to 0.0061 |
| Dy–Cl | 16 | 2.766 | 0.0047 | 0.0032 | 0.0090 | 2.647 to 2.855 | 0.0056 to 0.0127 |
| Bi–Cl | 28 | 2.814 | 0.0361 | 0.0037 | 0.0150 | 2.537 to 3.131 | 0.0050 to 0.0295 |

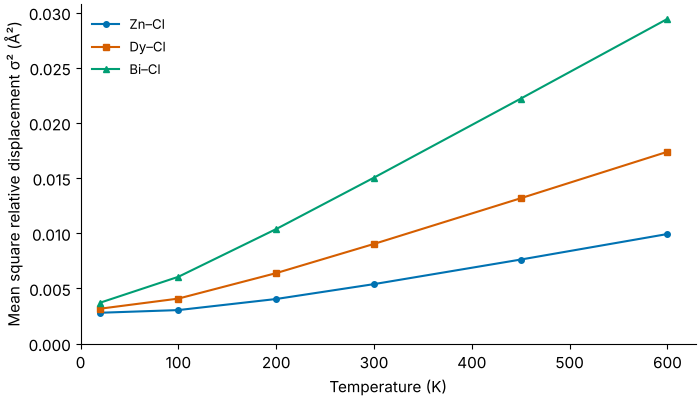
The mean σ² of each kind of near contact in S70. A stiff bond has a small value that rises slowly.

#### Pair distribution

Every pair within 13.5 Å adds a Gaussian of variance σ² at its distance. With ρᵢⱼ(r) the pairs of two elements per Å and per atom, each counted from both of its atoms, ρ the atoms per Å³ and w an element's weight, G(r) = Σ wᵢ·wⱼ·ρᵢⱼ(r)/(⟨w⟩²·r) − 4πr·ρ. Here ρ = 1/25.925. For X-rays w is taken as the atomic number, and for neutrons it is the natural element's scattering length in pymatgen's table. At 300 K, in 1/Å²:

| r (Å) | X-rays | neutrons |
| --- | --- | --- |
| 1.20 | −0.58 | −0.58 |
| 1.30 | −0.63 | −0.63 |
| 1.40 | −0.68 | −0.68 |
| 1.50 | −0.73 | −0.73 |
| 1.60 | −0.78 | −0.78 |
| 1.70 | −0.82 | −0.82 |
| 1.80 | −0.87 | −0.87 |
| 1.90 | −0.92 | −0.92 |
| 2.00 | −0.97 | −0.97 |
| 2.10 | −1.00 | −1.00 |
| 2.20 | −0.75 | −0.75 |
| 2.30 | −0.40 | −0.39 |
| 2.40 | −0.68 | −0.77 |
| 2.50 | 0.28 | −0.28 |
| 2.60 | 1.33 | 0.79 |
| 2.70 | 1.50 | 1.44 |
| 2.80 | 1.48 | 1.45 |
| 2.90 | 0.95 | 0.65 |
| 3.00 | 0.20 | −0.13 |
| 3.10 | −0.38 | −0.33 |
| 3.20 | −0.62 | 0.05 |
| 3.30 | −0.60 | 0.72 |
| 3.40 | −0.58 | 1.07 |
| 3.50 | −0.63 | 1.06 |
| 3.60 | −0.64 | 0.98 |
| 3.70 | −0.14 | 1.05 |
| 3.80 | 1.35 | 1.21 |
| 3.90 | 1.83 | 0.86 |
| 4.00 | 0.10 | −0.21 |
| 4.10 | −1.09 | −0.98 |
| 4.20 | −1.22 | −1.29 |
| 4.30 | −0.85 | −1.32 |
| 4.40 | −0.18 | −1.11 |
| 4.50 | 0.53 | −0.68 |
| 4.60 | 0.88 | −0.32 |
| 4.70 | 0.73 | −0.22 |
| 4.80 | 0.36 | −0.27 |
| 4.90 | −0.17 | −0.48 |
| 5.00 | −0.59 | −0.55 |
| 5.10 | −0.71 | −0.25 |
| 5.20 | −0.72 | 0.11 |
| 5.30 | −0.79 | 0.15 |
| 5.40 | −0.94 | −0.14 |
| 5.50 | −1.05 | −0.56 |
| 5.60 | −0.96 | −0.78 |
| 5.70 | −0.52 | −0.60 |
| 5.80 | 0.14 | −0.09 |
| 5.90 | 0.74 | 0.55 |
| 6.00 | 1.12 | 1.18 |
| 6.10 | 1.24 | 1.57 |
| 6.20 | 1.11 | 1.54 |
| 6.30 | 0.85 | 1.33 |
| 6.40 | 0.55 | 1.11 |
| 6.50 | 0.17 | 0.73 |
| 6.60 | −0.25 | 0.17 |
| 6.70 | −0.53 | −0.34 |
| 6.80 | −0.58 | −0.60 |
| 6.90 | −0.50 | −0.58 |
| 7.00 | −0.40 | −0.44 |
| 7.10 | −0.31 | −0.36 |
| 7.20 | −0.35 | −0.51 |
| 7.30 | −0.49 | −0.81 |
| 7.40 | −0.59 | −0.97 |
| 7.50 | −0.55 | −0.92 |
| 7.60 | −0.10 | −0.69 |
| 7.70 | 0.73 | −0.36 |
| 7.80 | 1.22 | −0.20 |
| 7.90 | 1.12 | −0.23 |
| 8.00 | 1.01 | −0.14 |

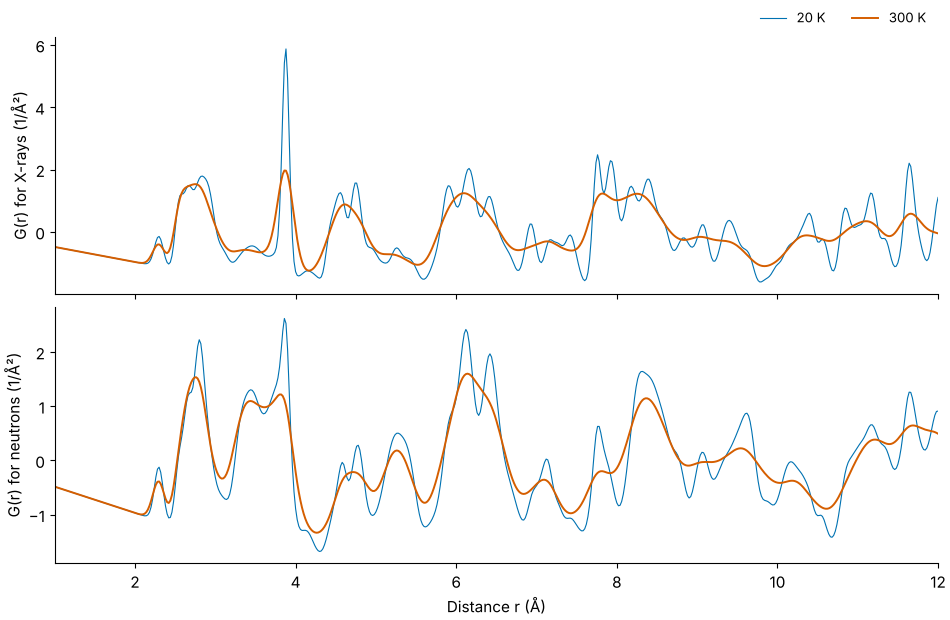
The reduced pair distribution function of S70 at 20 and 300 K, weighted for X-rays and for neutrons. The peaks' widths come from harmonic vibration alone, with no instrument's blur.

#### Kinetic energies and isotopes

An atom's kinetic energy K is half of its share of every mode's energy, and its mean force constant is its mass times its mean square angular frequency. K exceeds the classical 3kT/2 by an amount that, when hot, goes as the force constant over the mass, so among one element's sites the stiffest draws the heavy isotopes most. Modes too soft to count elsewhere are given their classical energy here. For a nominal isotope one unit heavier than the element's mean mass m, whether or not it has one, ln β = (K/kT − 3/2)/(m + 1), to first order in the mass. For the first site below at 300 K that is (41.566/25.852 − 1.5)/(35.45 + 1) = 2.96×10⁻³. Between two phases at equilibrium the difference of their 1000 ln β is the vibrational part of the fractionation, per thousand. In the heaviest elements the nucleus's size matters more.

| Element | Atoms | Nearest neighbour (Å) | K at 20 K (meV) | K at 300 K | K at 600 K | Force constant (N/m) | 1000 ln β at 300 K | At 600 K |
| --- | --- | --- | --- | --- | --- | --- | --- | --- |
| Cl | 1 | 2.698 | 17.276 | 41.566 | 78.970 | 80 | 2.96 | 0.75 |
| Cl | 1 | 2.543 | 15.669 | 41.282 | 78.829 | 72 | 2.66 | 0.68 |
| Cl | 1 | 2.266 | 14.736 | 41.134 | 78.755 | 68 | 2.50 | 0.64 |
| Cl | 1 | 2.647 | 17.629 | 41.700 | 79.039 | 84 | 3.10 | 0.79 |
| Cl | 1 | 2.682 | 16.351 | 41.301 | 78.834 | 72 | 2.68 | 0.68 |
| Cl | 1 | 2.688 | 16.921 | 41.437 | 78.903 | 76 | 2.82 | 0.71 |
| Cl | 1 | 2.537 | 16.001 | 41.318 | 78.846 | 73 | 2.70 | 0.68 |
| Cl | 1 | 2.307 | 16.162 | 41.612 | 79.000 | 82 | 3.01 | 0.77 |
| Cl | 1 | 2.294 | 16.283 | 41.682 | 79.037 | 84 | 3.08 | 0.79 |
| Cl | 1 | 2.672 | 16.055 | 41.193 | 78.778 | 69 | 2.56 | 0.65 |
| Cl | 1 | 2.300 | 16.432 | 41.626 | 79.006 | 82 | 3.02 | 0.77 |
| Cl | 1 | 2.760 | 16.989 | 41.441 | 78.905 | 76 | 2.83 | 0.72 |
| Cl | 1 | 2.571 | 14.672 | 40.995 | 78.681 | 64 | 2.35 | 0.60 |
| Cl | 1 | 2.302 | 15.513 | 41.255 | 78.814 | 71 | 2.63 | 0.67 |
| Cl | 1 | 2.539 | 16.291 | 41.381 | 78.878 | 75 | 2.76 | 0.70 |
| Cl | 1 | 2.801 | 17.300 | 41.538 | 78.955 | 79 | 2.93 | 0.74 |
| Cl | 1 | 2.790 | 16.826 | 41.411 | 78.890 | 75 | 2.79 | 0.71 |
| Cl | 1 | 2.654 | 17.812 | 41.737 | 79.057 | 85 | 3.14 | 0.80 |
| Cl | 1 | 2.616 | 14.774 | 40.939 | 78.651 | 62 | 2.29 | 0.58 |
| Cl | 1 | 2.569 | 15.856 | 41.273 | 78.822 | 72 | 2.65 | 0.67 |
| Cl | 1 | 2.779 | 18.096 | 41.822 | 79.102 | 87 | 3.23 | 0.82 |
| Cl | 1 | 2.543 | 15.276 | 41.160 | 78.766 | 68 | 2.53 | 0.64 |
| Zn | 1 | 2.266 | 13.892 | 41.052 | 78.715 | 121 | 1.33 | 0.34 |
| Zn | 1 | 2.294 | 13.705 | 40.969 | 78.671 | 116 | 1.28 | 0.32 |
| Dy | 1 | 2.647 | 10.145 | 39.926 | 78.136 | 150 | 0.27 | 0.07 |
| Dy | 1 | 2.654 | 10.065 | 39.907 | 78.126 | 147 | 0.27 | 0.07 |
| Bi | 1 | 2.539 | 7.459 | 39.496 | 77.919 | 121 | 0.13 | 0.03 |
| Bi | 1 | 2.537 | 7.468 | 39.497 | 77.920 | 121 | 0.13 | 0.03 |
| Bi | 1 | 2.543 | 7.546 | 39.552 | 77.948 | 130 | 0.14 | 0.04 |
| Bi | 1 | 2.569 | 7.807 | 39.575 | 77.960 | 134 | 0.15 | 0.04 |

### Limits

As a test, six supercells were drawn from the harmonic phonons' own distribution of displacements, with zero-point motion. This is the rms force that the harmonic constants miss in them, as a share of the whole, at the first of 100, 300 and 600 K where it passes 40%. The test's supercell is smaller than the phonons', and has harmonic constants of its own. A large share need not shift an element's mean frequency much.

| T (K) | All atoms of S70 | Cl | Zn | Dy | Bi |
| --- | --- | --- | --- | --- | --- |
| 300 | 33% | 31% | 32% | 27% | 42% |
| 600 | 47% | 46% | 45% | 40% | 54% |

The motion is harmonic, so the peaks are symmetric. These values have no error bar of their own. For these phonons DFT's structure of S70 was relaxed afresh in the learned potential, which changed it by 0.3% in volume and up to 0.34 Å in an atom's place. The phonons are those of the result, which can differ from the search's structure too. With the force constants interpolated between the supercell's own wave vectors, S70 has imaginary modes down to 0.26i THz, which are left out of any sum that meets them. At q = (0, −1/2, 0) in the conventional cell's reciprocal axes, interpolation gives 0.26i THz, and a supercell that holds that wave vector gives 0.25 THz. So that mode is an artefact of the interpolation. In S70 47% of the rms force at 600 K isn't harmonic, so its values at that temperature and above are rough. For Bi in S70 42% of the rms force isn't harmonic at 300 K, so that element's motion is rough from there. No separate long-range electric term is added to the phonons, so the splitting of longitudinal from transverse optical modes is missing at Γ and rough near it. Neutrons are strongly absorbed by natural Dy, and that absorption is left out.

## Carrier masses of DyZnBi2Cl11 (S70)

The bands are VASP's, in r²SCAN, with a Hubbard U where the polymorph has one.

The values are those of state S70, which stands for the polymorph.

### The bands

The cell, in Å, is the one relaxed in r²SCAN+rVV10, with 30 atoms. Tensors below are in its Cartesian frame, directions in square brackets are the nearest short multiples of its vectors, within 8°, and k-points are fractions of its reciprocal vectors.

```
    3.8444     0.0022     0.0038
    0.0038    12.0999    -0.0297
   -0.0204    -1.0929    16.6690
```

The density was found in r²SCAN without spin–orbit coupling, in VASP, with plane waves to 500 eV on a 7×2×2 mesh. rVV10, which serves the forces, is left out.

VASP printed these iterations, with the energy, its change and the residuals:

```
       N       E                     dE             d eps       ncg     rms          rms(c)
DAV:   1    -0.494944534519E+03   -0.49494E+03   -0.62319E+00  7144   0.216E+01    0.393E+00
DAV:   2    -0.494867398053E+03    0.77136E-01   -0.90253E-01  8056   0.128E+01    0.241E+00
DAV:   3    -0.494868721140E+03   -0.13231E-02   -0.70139E-02  8208   0.214E+00    0.987E-01
DAV:   4    -0.494869928009E+03   -0.12069E-02   -0.24465E-02  8480   0.850E-01    0.287E-01
DAV:   5    -0.494869745556E+03    0.18245E-03   -0.43229E-03  7584   0.320E-01    0.187E-01
DAV:   6    -0.494869669014E+03    0.76542E-04   -0.11911E-03  7200   0.160E-01    0.633E-02
DAV:   7    -0.494869626405E+03    0.42609E-04   -0.88579E-05  3680   0.175E-01    0.200E-02
DAV:   8    -0.494869599316E+03    0.27089E-04   -0.90101E-05  3368   0.764E-02    0.126E-02
DAV:   9    -0.494869583861E+03    0.15455E-04   -0.53421E-05  3264   0.808E-02    0.600E-03
DAV:  10    -0.494869584641E+03   -0.77936E-06   -0.15717E-04  4160   0.705E-02    0.932E-03
DAV:  11    -0.494869588678E+03   -0.40370E-05   -0.46258E-05  2944   0.552E-02
   1 F= -.49486959E+03 E0= -.49486959E+03  d E =-.153999E-18
```

Transport needs the bands' slopes within a few kT of each edge, which a uniform mesh smooths over where a valley is narrow. So the levels were found on a 10×4×4 mesh, and its spacing was then halved, up to three times, wherever a band bends sharply near an edge. That gave 172 distinct k-points, 84 of them on the uniform mesh. 27 valence and 10 conduction bands come within 1.2 eV of the edges, and BoltzTraP2 fitted each by a Fourier series that reaches 123 Å in real space. The density, the levels and the fit took 4605 s on 16 CPUs (AMD EPYC).

These are the levels in eV that VASP returned at the 160 k-points that come nearest to either edge, with the nearest first. V1 is the highest valence level and C1 the lowest conduction level.

| k | V3 | V2 | V1 | C1 | C2 | C3 |
| --- | --- | --- | --- | --- | --- | --- |
| (0, 0, 0.5) | 0.4206 | 0.4687 | 0.7217 | 4.2219 | 4.3581 | 4.5170 |
| (0, 0, 0) | 0.4283 | 0.5256 | 0.6088 | 4.1909 | 4.3381 | 4.5255 |
| (0, 0.125, 0.5) | 0.4179 | 0.4698 | 0.7202 | 4.2262 | 4.3530 | 4.5172 |
| (0, 0, 0.125) | 0.4263 | 0.5119 | 0.6318 | 4.1952 | 4.3410 | 4.5243 |
| (0, 0.25, 0.5) | 0.4128 | 0.4725 | 0.7165 | 4.2382 | 4.3389 | 4.5191 |
| (0, 0.125, 0) | 0.4175 | 0.5312 | 0.6077 | 4.1961 | 4.3324 | 4.5252 |
| (0, 0.125, −0.125) | 0.4150 | 0.5161 | 0.6327 | 4.1995 | 4.3351 | 4.5255 |
| (0, 0.375, 0.5) | 0.4114 | 0.4751 | 0.7128 | 4.2543 | 4.3202 | 4.5231 |
| (0, 0.125, 0.125) | 0.4172 | 0.5188 | 0.6287 | 4.2010 | 4.3356 | 4.5228 |
| (0, 0.5, 0.5) | 0.4120 | 0.4762 | 0.7112 | 4.2644 | 4.3090 | 4.5255 |
| (0.05, 0, 0.5) | 0.4226 | 0.4700 | 0.7101 | 4.2775 | 4.4182 | 4.5719 |
| (0.05, 0.125, 0.5) | 0.4223 | 0.4685 | 0.7089 | 4.2821 | 4.4132 | 4.5718 |
| (0, 0, 0.375) | 0.4205 | 0.4734 | 0.7088 | 4.2171 | 4.3552 | 4.5183 |
| (0.05, −0.125, 0.5) | 0.4231 | 0.4689 | 0.7088 | 4.2819 | 4.4129 | 4.5727 |
| (0, 0.125, −0.375) | 0.4150 | 0.4766 | 0.7081 | 4.2206 | 4.3497 | 4.5199 |
| (0, 0, 0.25) | 0.4226 | 0.4890 | 0.6743 | 4.2058 | 4.3481 | 4.5214 |
| (0, 0.125, 0.375) | 0.4174 | 0.4754 | 0.7066 | 4.2225 | 4.3502 | 4.5170 |
| (0.05, 0.25, 0.5) | 0.4226 | 0.4667 | 0.7059 | 4.2945 | 4.3991 | 4.5739 |
| (0.05, −0.25, 0.5) | 0.4237 | 0.4671 | 0.7059 | 4.2941 | 4.3987 | 4.5751 |
| (0, 0.25, −0.375) | 0.4057 | 0.4822 | 0.7048 | 4.2325 | 4.3352 | 4.5224 |
| (0, 0.125, −0.25) | 0.4135 | 0.4937 | 0.6745 | 4.2094 | 4.3423 | 4.5233 |
| (0.05, 0.375, 0.5) | 0.4245 | 0.4663 | 0.7030 | 4.3109 | 4.3806 | 4.5784 |
| (0.05, −0.375, 0.5) | 0.4253 | 0.4666 | 0.7029 | 4.3106 | 4.3803 | 4.5793 |
| (0, 0.25, 0.375) | 0.4121 | 0.4802 | 0.7027 | 4.2353 | 4.3358 | 4.5180 |
| (0, 0.25, 0) | 0.3986 | 0.5418 | 0.6049 | 4.2105 | 4.3164 | 4.5257 |
| (0.05, 0.5, 0.5) | 0.4261 | 0.4666 | 0.7017 | 4.3207 | 4.3696 | 4.5813 |
| (0, 0.375, −0.375) | 0.4030 | 0.4864 | 0.7009 | 4.2496 | 4.3162 | 4.5255 |
| (0, 0.125, 0.25) | 0.4160 | 0.4941 | 0.6715 | 4.2118 | 4.3430 | 4.5194 |
| (0, 0.375, 0.375) | 0.4092 | 0.4848 | 0.6994 | 4.2519 | 4.3163 | 4.5222 |
| (0, 0.25, −0.125) | 0.3956 | 0.5259 | 0.6308 | 4.2131 | 4.3193 | 4.5268 |
| (0, 0.5, 0.375) | 0.4061 | 0.4873 | 0.6986 | 4.2615 | 4.3043 | 4.5261 |
| (0.05, 0, 0.375) | 0.4213 | 0.4747 | 0.6982 | 4.2729 | 4.4151 | 4.5733 |
| (0.05, 0, −0.375) | 0.4204 | 0.4745 | 0.6981 | 4.2728 | 4.4149 | 4.5735 |
| (0.05, 0.125, −0.375) | 0.4185 | 0.4741 | 0.6978 | 4.2766 | 4.4097 | 4.5746 |
| (0.05, −0.125, 0.375) | 0.4200 | 0.4748 | 0.6978 | 4.2764 | 4.4096 | 4.5754 |
| (0, 0.25, 0.125) | 0.4026 | 0.5290 | 0.6252 | 4.2156 | 4.3199 | 4.5228 |
| (0.05, 0.125, 0.375) | 0.4204 | 0.4752 | 0.6963 | 4.2786 | 4.4100 | 4.5720 |
| (0.05, −0.125, −0.375) | 0.4203 | 0.4753 | 0.6962 | 4.2782 | 4.4095 | 4.5729 |
| (0.05, 0.25, −0.375) | 0.4149 | 0.4756 | 0.6952 | 4.2889 | 4.3954 | 4.5772 |
| (0.05, −0.25, 0.375) | 0.4164 | 0.4767 | 0.6952 | 4.2885 | 4.3951 | 4.5783 |
| (0.05, 0.25, 0.375) | 0.4200 | 0.4763 | 0.6930 | 4.2919 | 4.3954 | 4.5732 |
| (0.05, −0.25, −0.375) | 0.4204 | 0.4763 | 0.6929 | 4.2915 | 4.3949 | 4.5744 |
| (0.05, 0.375, −0.375) | 0.4149 | 0.4780 | 0.6920 | 4.3061 | 4.3764 | 4.5809 |
| (0.05, −0.375, 0.375) | 0.4158 | 0.4791 | 0.6919 | 4.3059 | 4.3762 | 4.5818 |
| (0.05, 0.375, 0.375) | 0.4199 | 0.4783 | 0.6904 | 4.3088 | 4.3760 | 4.5778 |
| (0.05, −0.375, −0.375) | 0.4203 | 0.4779 | 0.6904 | 4.3085 | 4.3755 | 4.5787 |
| (0, 0.25, −0.25) | 0.3984 | 0.5026 | 0.6720 | 4.2221 | 4.3271 | 4.5255 |
| (0.05, 0.5, −0.375) | 0.4182 | 0.4789 | 0.6900 | 4.3180 | 4.3644 | 4.5822 |
| (0.05, 0.5, 0.375) | 0.4183 | 0.4797 | 0.6899 | 4.3180 | 4.3646 | 4.5822 |
| (0, 0.25, 0.25) | 0.4066 | 0.5026 | 0.6677 | 4.2258 | 4.3279 | 4.5196 |
| (0, 0.375, 0) | 0.3866 | 0.5503 | 0.6018 | 4.2310 | 4.2942 | 4.5277 |
| (0, 0.375, −0.125) | 0.3862 | 0.5340 | 0.6273 | 4.2332 | 4.2977 | 4.5286 |
| (0, 0.375, 0.125) | 0.3930 | 0.5360 | 0.6233 | 4.2354 | 4.2978 | 4.5256 |
| (0.1, 0, 0.5) | 0.4365 | 0.4690 | 0.6743 | 4.4258 | 4.5751 | 4.7105 |
| (0.1, 0.25, 0.5) | 0.4369 | 0.4599 | 0.6725 | 4.4436 | 4.5535 | 4.7152 |
| (0.1, −0.25, 0.5) | 0.4387 | 0.4602 | 0.6724 | 4.4427 | 4.5527 | 4.7187 |
| (0, 0.375, −0.25) | 0.3927 | 0.5093 | 0.6681 | 4.2408 | 4.3067 | 4.5278 |
| (0.1, 0.5, 0.5) | 0.4339 | 0.4601 | 0.6707 | 4.4712 | 4.5215 | 4.7263 |
| (0, 0.375, 0.25) | 0.4010 | 0.5091 | 0.6650 | 4.2440 | 4.3069 | 4.5233 |
| (0.05, 0.125, −0.25) | 0.4167 | 0.4893 | 0.6668 | 4.2657 | 4.4017 | 4.5785 |
| (0.05, −0.125, 0.25) | 0.4185 | 0.4901 | 0.6668 | 4.2656 | 4.4017 | 4.5791 |
| (0, 0.5, 0) | 0.3825 | 0.5534 | 0.6005 | 4.2460 | 4.2783 | 4.5290 |
| (0.05, 0, 0.25) | 0.4229 | 0.4882 | 0.6664 | 4.2620 | 4.4074 | 4.5768 |
| (0.05, 0, −0.25) | 0.4214 | 0.4881 | 0.6663 | 4.2620 | 4.4072 | 4.5770 |
| (0, 0.5, 0.25) | 0.3958 | 0.5116 | 0.6652 | 4.2549 | 4.2933 | 4.5274 |
| (0.05, 0, 0) | 0.4336 | 0.5211 | 0.6052 | 4.2475 | 4.3967 | 4.5815 |
| (0.05, 0.25, −0.25) | 0.4076 | 0.4952 | 0.6648 | 4.2786 | 4.3866 | 4.5808 |
| (0.05, −0.25, 0.25) | 0.4095 | 0.4963 | 0.6647 | 4.2784 | 4.3864 | 4.5819 |
| (0, 0.5, 0.125) | 0.3869 | 0.5377 | 0.6242 | 4.2485 | 4.2827 | 4.5286 |
| (0.05, 0.125, 0.25) | 0.4191 | 0.4926 | 0.6637 | 4.2683 | 4.4021 | 4.5748 |
| (0.05, −0.125, −0.25) | 0.4181 | 0.4928 | 0.6635 | 4.2680 | 4.4016 | 4.5758 |
| (0.05, 0.375, −0.25) | 0.4044 | 0.5010 | 0.6614 | 4.2974 | 4.3663 | 4.5838 |
| (0.05, −0.375, 0.25) | 0.4057 | 0.5022 | 0.6613 | 4.2973 | 4.3662 | 4.5846 |
| (0.05, 0, −0.125) | 0.4291 | 0.5084 | 0.6267 | 4.2516 | 4.3997 | 4.5802 |
| (0.05, 0, 0.125) | 0.4302 | 0.5084 | 0.6268 | 4.2517 | 4.3999 | 4.5802 |
| (0.05, 0.25, 0.25) | 0.4148 | 0.4986 | 0.6603 | 4.2826 | 4.3868 | 4.5753 |
| (0.05, −0.25, −0.25) | 0.4145 | 0.4987 | 0.6602 | 4.2822 | 4.3862 | 4.5765 |
| (0.05, −0.125, 0) | 0.4260 | 0.5261 | 0.6040 | 4.2526 | 4.3908 | 4.5818 |
| (0.05, 0.125, 0) | 0.4255 | 0.5257 | 0.6041 | 4.2528 | 4.3911 | 4.5811 |
| (0.05, 0.5, −0.25) | 0.4074 | 0.5038 | 0.6587 | 4.3115 | 4.3526 | 4.5841 |
| (0.05, 0.5, 0.25) | 0.4080 | 0.5047 | 0.6586 | 4.3115 | 4.3528 | 4.5841 |
| (0.05, −0.375, −0.25) | 0.4114 | 0.5028 | 0.6582 | 4.3008 | 4.3653 | 4.5804 |
| (0.05, 0.375, 0.25) | 0.4117 | 0.5032 | 0.6581 | 4.3011 | 4.3657 | 4.5796 |
| (0.05, −0.125, 0.125) | 0.4229 | 0.5109 | 0.6278 | 4.2559 | 4.3939 | 4.5817 |
| (0.05, 0.125, −0.125) | 0.4214 | 0.5103 | 0.6278 | 4.2560 | 4.3940 | 4.5810 |
| (0.05, −0.125, −0.125) | 0.4228 | 0.5152 | 0.6236 | 4.2575 | 4.3939 | 4.5794 |
| (0.05, 0.125, 0.125) | 0.4235 | 0.5149 | 0.6237 | 4.2577 | 4.3944 | 4.5786 |
| (0.05, −0.25, 0) | 0.4127 | 0.5354 | 0.6011 | 4.2672 | 4.3746 | 4.5829 |
| (0.05, 0.25, 0) | 0.4118 | 0.5349 | 0.6012 | 4.2674 | 4.3750 | 4.5818 |
| (0.05, −0.25, 0.125) | 0.4095 | 0.5191 | 0.6260 | 4.2697 | 4.3780 | 4.5836 |
| (0.05, 0.25, −0.125) | 0.4077 | 0.5181 | 0.6261 | 4.2699 | 4.3783 | 4.5826 |
| (0.1, 0, 0.25) | 0.4284 | 0.4867 | 0.6417 | 4.4111 | 4.5611 | 4.7185 |
| (0.1, 0, −0.25) | 0.4266 | 0.4861 | 0.6415 | 4.4108 | 4.5604 | 4.7189 |
| (0.1, 0.25, −0.25) | 0.4246 | 0.4817 | 0.6411 | 4.4274 | 4.5391 | 4.7244 |
| (0.1, −0.25, 0.25) | 0.4258 | 0.4844 | 0.6410 | 4.4269 | 4.5389 | 4.7272 |
| (0.05, −0.25, −0.125) | 0.4136 | 0.5238 | 0.6202 | 4.2722 | 4.3779 | 4.5800 |
| (0.05, 0.25, 0.125) | 0.4137 | 0.5237 | 0.6202 | 4.2725 | 4.3784 | 4.5789 |
| (0.1, 0.25, 0.25) | 0.4227 | 0.4931 | 0.6371 | 4.4321 | 4.5365 | 4.7209 |
| (0.1, −0.25, −0.25) | 0.4224 | 0.4929 | 0.6369 | 4.4311 | 4.5352 | 4.7245 |
| (0.1, 0.5, −0.25) | 0.4209 | 0.4907 | 0.6368 | 4.4615 | 4.5010 | 4.7333 |
| (0.1, 0.5, 0.25) | 0.4209 | 0.4927 | 0.6366 | 4.4617 | 4.5014 | 4.7328 |
| (0.05, −0.375, 0) | 0.4030 | 0.5431 | 0.5979 | 4.2878 | 4.3523 | 4.5853 |
| (0.05, 0.375, 0) | 0.4023 | 0.5427 | 0.5981 | 4.2879 | 4.3527 | 4.5845 |
| (0.05, 0.375, −0.125) | 0.4005 | 0.5257 | 0.6228 | 4.2900 | 4.3567 | 4.5851 |
| (0.05, −0.375, 0.125) | 0.4017 | 0.5267 | 0.6225 | 4.2899 | 4.3564 | 4.5859 |
| (0.05, −0.375, −0.125) | 0.4064 | 0.5293 | 0.6185 | 4.2923 | 4.3558 | 4.5831 |
| (0.05, 0.375, 0.125) | 0.4065 | 0.5296 | 0.6184 | 4.2925 | 4.3562 | 4.5823 |
| (0.05, 0.5, −0.125) | 0.4011 | 0.5299 | 0.6196 | 4.3052 | 4.3414 | 4.5858 |
| (0.05, 0.5, 0.125) | 0.4017 | 0.5306 | 0.6194 | 4.3053 | 4.3415 | 4.5858 |
| (0.05, 0.5, 0) | 0.3991 | 0.5459 | 0.5966 | 4.3027 | 4.3369 | 4.5865 |
| (0.1, 0, 0) | 0.4452 | 0.5055 | 0.5971 | 4.3969 | 4.5481 | 4.7259 |
| (0.1, 0.25, 0) | 0.4336 | 0.5144 | 0.5926 | 4.4162 | 4.5245 | 4.7290 |
| (0.1, −0.25, 0) | 0.4340 | 0.5159 | 0.5923 | 4.4157 | 4.5237 | 4.7321 |
| (0.1, 0.5, 0) | 0.4258 | 0.5240 | 0.5877 | 4.4509 | 4.4847 | 4.7387 |
| (0.2, 0, 0) | 0.3839 | 0.4939 | 0.5791 | 4.6790 | 4.8849 | 4.9796 |
| (0.2, 0.25, 0) | 0.3678 | 0.4946 | 0.5737 | 4.6705 | 4.8746 | 5.0155 |
| (0.2, −0.25, 0) | 0.3673 | 0.4964 | 0.5730 | 4.6700 | 4.8735 | 5.0195 |
| (0.2, 0, 0.25) | 0.4036 | 0.4881 | 0.5686 | 4.6995 | 4.8861 | 4.9662 |
| (0.2, 0, −0.25) | 0.4041 | 0.4876 | 0.5679 | 4.6984 | 4.8861 | 4.9662 |
| (0.2, 0.5, 0) | 0.3645 | 0.4960 | 0.5679 | 4.6617 | 4.8666 | 5.0711 |
| (0.2, 0.25, 0.25) | 0.3777 | 0.4889 | 0.5650 | 4.6902 | 4.8753 | 5.0052 |
| (0.2, 0.25, −0.25) | 0.4014 | 0.4829 | 0.5641 | 4.6916 | 4.8756 | 4.9981 |
| (0.2, −0.25, 0.25) | 0.4011 | 0.4855 | 0.5640 | 4.6921 | 4.8745 | 5.0018 |
| (0.2, −0.25, −0.25) | 0.3796 | 0.4894 | 0.5640 | 4.6890 | 4.8743 | 5.0091 |
| (0.2, 0.5, 0.25) | 0.3784 | 0.4860 | 0.5605 | 4.6830 | 4.8675 | 5.0526 |
| (0.2, 0.5, −0.25) | 0.3793 | 0.4844 | 0.5603 | 4.6823 | 4.8674 | 5.0517 |
| (0.2, 0, 0.5) | 0.4242 | 0.4814 | 0.5543 | 4.7222 | 4.8869 | 4.9504 |
| (0.2, 0.25, 0.5) | 0.4141 | 0.4746 | 0.5537 | 4.7145 | 4.8761 | 4.9852 |
| (0.2, −0.25, 0.5) | 0.4159 | 0.4749 | 0.5535 | 4.7142 | 4.8753 | 4.9888 |
| (0.2, 0.5, 0.5) | 0.4020 | 0.4686 | 0.5525 | 4.7065 | 4.8685 | 5.0325 |
| (0.3, 0, 0) | 0.3470 | 0.4402 | 0.5366 | 4.6862 | 5.0244 | 5.1542 |
| (0.3, 0, 0.25) | 0.3678 | 0.4188 | 0.5311 | 4.6946 | 5.0190 | 5.1462 |
| (0.3, 0, −0.25) | 0.3667 | 0.4192 | 0.5310 | 4.6939 | 5.0183 | 5.1460 |
| (0.3, 0.25, 0) | 0.3229 | 0.4388 | 0.5298 | 4.6811 | 5.0511 | 5.1309 |
| (0.3, −0.25, 0) | 0.3225 | 0.4390 | 0.5292 | 4.6819 | 5.0515 | 5.1334 |
| (0.3, 0, 0.5) | 0.3733 | 0.4072 | 0.5241 | 4.7031 | 5.0114 | 5.1353 |
| (0.3, 0.25, −0.25) | 0.3474 | 0.4181 | 0.5226 | 4.6896 | 5.0502 | 5.1204 |
| (0.3, 0.5, 0) | 0.2991 | 0.4368 | 0.5226 | 4.6774 | 5.0666 | 5.1311 |
| (0.3, −0.25, 0.25) | 0.3483 | 0.4192 | 0.5218 | 4.6912 | 5.0513 | 5.1220 |
| (0.3, 0.25, 0.25) | 0.3477 | 0.4214 | 0.5192 | 4.6901 | 5.0417 | 5.1228 |
| (0.3, −0.25, −0.25) | 0.3476 | 0.4213 | 0.5186 | 4.6904 | 5.0417 | 5.1250 |
| (0.3, 0.25, 0.5) | 0.3797 | 0.3941 | 0.5100 | 4.6994 | 5.0387 | 5.1107 |
| (0.3, 0.5, −0.25) | 0.3305 | 0.4208 | 0.5094 | 4.6866 | 5.0623 | 5.1189 |
| (0.3, −0.25, 0.5) | 0.3800 | 0.3949 | 0.5092 | 4.7005 | 5.0394 | 5.1120 |
| (0.3, 0.5, 0.25) | 0.3299 | 0.4225 | 0.5091 | 4.6873 | 5.0624 | 5.1187 |
| (0.3, 0.5, 0.5) | 0.3858 | 0.3911 | 0.4920 | 4.6974 | 5.0569 | 5.1038 |
| (0.4, 0.25, 0.5) | 0.2834 | 0.3570 | 0.4582 | 4.6545 | 5.0228 | 5.2045 |
| (0.4, 0.5, 0.5) | 0.2915 | 0.3504 | 0.4581 | 4.6582 | 5.0505 | 5.1548 |
| (0.4, −0.25, 0.5) | 0.2822 | 0.3572 | 0.4575 | 4.6556 | 5.0229 | 5.2062 |
| (0.4, 0, 0.5) | 0.2668 | 0.3646 | 0.4563 | 4.6525 | 5.0032 | 5.2373 |
| (0.4, 0, −0.25) | 0.2896 | 0.3486 | 0.4533 | 4.6548 | 5.0076 | 5.2491 |
| (0.4, 0.25, 0.25) | 0.3012 | 0.3459 | 0.4532 | 4.6574 | 5.0267 | 5.2136 |
| (0.4, 0, 0.25) | 0.2903 | 0.3488 | 0.4531 | 4.6553 | 5.0077 | 5.2505 |
| (0.4, −0.25, −0.25) | 0.3004 | 0.3444 | 0.4531 | 4.6579 | 5.0268 | 5.2151 |
| (0.4, 0.25, −0.25) | 0.2853 | 0.3532 | 0.4521 | 4.6558 | 5.0282 | 5.2130 |
| (0.4, −0.25, 0.25) | 0.2862 | 0.3536 | 0.4514 | 4.6575 | 5.0285 | 5.2149 |
| (0.4, 0.5, −0.25) | 0.2926 | 0.3518 | 0.4508 | 4.6594 | 5.0558 | 5.1625 |
| (0.4, 0.5, 0.25) | 0.2930 | 0.3537 | 0.4502 | 4.6600 | 5.0558 | 5.1621 |
| (0.4, 0, 0) | 0.3017 | 0.3380 | 0.4500 | 4.6576 | 5.0118 | 5.2690 |
| (0.4, 0.25, 0) | 0.2896 | 0.3545 | 0.4465 | 4.6586 | 5.0317 | 5.2228 |

BoltzTraP2 returned 0.7215 eV for the valence band's top and 4.1909 eV for the conduction band's bottom. Their difference is a gap of 3.469 eV, against 3.439 eV in the run that relaxed the cell, which had rVV10 and other settings. The gap is left as it is, with no hybrid's correction.

A series can swing between its points, so 32 further k-points beside the edges were calculated and kept out of the fit:

| k | V1 calculated | V1 fitted | C1 calculated | C1 fitted |
| --- | --- | --- | --- | --- |
| (0.003, −0.018, −0.011) | 0.6089 | 0.6090 | 4.1913 | 4.1912 |
| (−0.016, −0.013, 0.028) | 0.6099 | 0.6100 | 4.1969 | 4.1968 |
| (−0.01, 0.048, −0.071) | 0.6174 | 0.6173 | 4.1951 | 4.1951 |
| (−0.041, 0.088, 0.057) | 0.6100 | 0.6101 | 4.2329 | 4.2327 |
| (0.003, −0.018, 0.239) | 0.6709 | 0.6709 | 4.2049 | 4.2049 |
| (−0.016, −0.013, 0.278) | 0.6827 | 0.6827 | 4.2142 | 4.2141 |
| (−0.01, 0.048, 0.179) | 0.6487 | 0.6486 | 4.2026 | 4.2026 |
| (−0.041, 0.088, 0.307) | 0.6842 | 0.6842 | 4.2523 | 4.2522 |
| (0.003, −0.018, 0.489) | 0.7216 | 0.7215 | 4.2221 | 4.2221 |
| (−0.016, −0.013, −0.472) | 0.7199 | 0.7198 | 4.2274 | 4.2273 |
| (−0.01, 0.048, 0.429) | 0.7167 | 0.7166 | 4.2233 | 4.2233 |
| (−0.041, 0.088, −0.443) | 0.7110 | 0.7108 | 4.2603 | 4.2602 |
| (0.003, 0.232, −0.011) | 0.6060 | 0.6059 | 4.2081 | 4.2082 |
| (−0.016, 0.237, 0.028) | 0.6051 | 0.6056 | 4.2149 | 4.2148 |
| (−0.01, 0.298, −0.071) | 0.6142 | 0.6137 | 4.2205 | 4.2202 |
| (−0.041, 0.338, 0.057) | 0.6039 | 0.6041 | 4.2644 | 4.2638 |
| (0.003, 0.232, 0.489) | 0.7169 | 0.7169 | 4.2364 | 4.2365 |
| (−0.016, 0.237, −0.472) | 0.7155 | 0.7154 | 4.2417 | 4.2416 |
| (−0.01, 0.298, 0.429) | 0.7099 | 0.7098 | 4.2459 | 4.2457 |
| (−0.041, 0.338, −0.443) | 0.7049 | 0.7048 | 4.2860 | 4.2855 |
| (0.003, 0.232, −0.261) | 0.6759 | 0.6758 | 4.2209 | 4.2210 |
| (−0.016, 0.237, −0.222) | 0.6625 | 0.6626 | 4.2237 | 4.2236 |
| (−0.01, 0.298, −0.321) | 0.6908 | 0.6907 | 4.2368 | 4.2366 |
| (−0.041, 0.338, −0.193) | 0.6467 | 0.6470 | 4.2691 | 4.2685 |
| (0.003, 0.482, 0.489) | 0.7111 | 0.7111 | 4.2643 | 4.2643 |
| (−0.016, 0.487, −0.472) | 0.7097 | 0.7096 | 4.2697 | 4.2694 |
| (−0.01, −0.452, 0.429) | 0.7072 | 0.7072 | 4.2634 | 4.2633 |
| (−0.041, −0.412, −0.443) | 0.7028 | 0.7027 | 4.2968 | 4.2964 |
| (0.103, −0.018, 0.489) | 0.6714 | 0.6712 | 4.4363 | 4.4361 |
| (0.084, −0.013, −0.472) | 0.6876 | 0.6882 | 4.3716 | 4.3720 |
| (0.09, 0.048, 0.429) | 0.6798 | 0.6802 | 4.3914 | 4.3918 |
| (0.059, 0.088, −0.443) | 0.7027 | 0.7029 | 4.2998 | 4.2999 |

Over all the bands, weighted by how near each level is to its edge, the root mean square miss is 0.4 meV. The series doesn't overshoot the calculated edges.

### Valleys and band edges

A valley is a minimum of a band's distance from the gap. Minima with a barrier of under 15 meV between them count as one valley, which is placed at a point of symmetry if it holds one, and its depth is that of its lowest point. These lie within 0.3 eV of their edge. Copies are those that symmetry makes, less any that are joined in that way, and more copies or bands hold more carriers at the same energy.

| Carriers | k | Depth (eV) | Copies | Bands |
| --- | --- | --- | --- | --- |
| holes | (0, 0, 0.5) | 0.000 | 1 | 1 |
| holes | (0, 0.5, 0) | 0.168 | 1 | 1 |
| holes | (0.094, 0, 0) | 0.277 | 2 | 1 |
| electrons | (0, 0, 0) | 0.000 | 1 | 1 |
| electrons | (0, 0.5, 0) | 0.087 | 1 | 1 |

The highest valence band is 0.33 eV wide among the calculated points, and the lowest conduction band 0.53 eV.

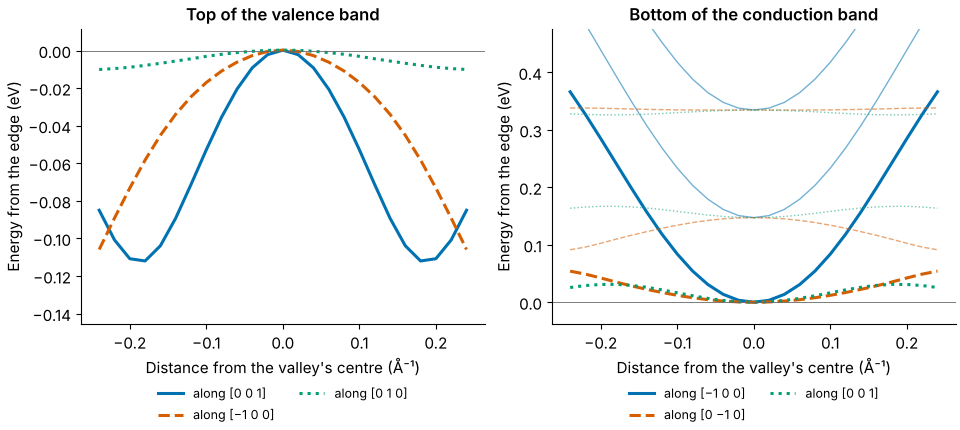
The interpolated bands of DyZnBi2Cl11 (S70) near each edge, in r²SCAN, along the three principal axes of that side's conductivity. Thick lines are the band at the edge, and thin ones any of the next three that come into view. The two panels have their own scales.

The band at the holes' edge, in eV from that edge, through k = (0, 0, 0.5):

| Distance (Å⁻¹) | Along [0 0 1] | Along [−1 0 0] | Along [0 1 0] |
| --- | --- | --- | --- |
| −0.24 | −0.0850 | −0.1059 | −0.0101 |
| −0.22 | −0.1008 | −0.0892 | −0.0096 |
| −0.20 | −0.1108 | −0.0732 | −0.0089 |
| −0.18 | −0.1120 | −0.0583 | −0.0079 |
| −0.16 | −0.1039 | −0.0451 | −0.0068 |
| −0.14 | −0.0892 | −0.0339 | −0.0056 |
| −0.12 | −0.0713 | −0.0246 | −0.0044 |
| −0.10 | −0.0528 | −0.0170 | −0.0031 |
| −0.08 | −0.0354 | −0.0109 | −0.0020 |
| −0.06 | −0.0206 | −0.0062 | −0.0011 |
| −0.04 | −0.0092 | −0.0027 | −0.0004 |
| −0.02 | −0.0022 | −0.0005 | 0.0001 |
| 0.00 | 0.0002 | 0.0002 | 0.0002 |
| 0.02 | −0.0022 | −0.0005 | 0.0001 |
| 0.04 | −0.0092 | −0.0027 | −0.0004 |
| 0.06 | −0.0206 | −0.0062 | −0.0011 |
| 0.08 | −0.0354 | −0.0109 | −0.0020 |
| 0.10 | −0.0528 | −0.0170 | −0.0031 |
| 0.12 | −0.0713 | −0.0246 | −0.0044 |
| 0.14 | −0.0892 | −0.0339 | −0.0056 |
| 0.16 | −0.1039 | −0.0451 | −0.0068 |
| 0.18 | −0.1120 | −0.0583 | −0.0079 |
| 0.20 | −0.1108 | −0.0732 | −0.0089 |
| 0.22 | −0.1008 | −0.0892 | −0.0096 |
| 0.24 | −0.0850 | −0.1059 | −0.0101 |

Its rise is its mean move away from the gap at ±0.04 Å⁻¹, and a parabola has m/mₑ = 3.81 eV Å² × k² over that rise. These masses are the fitted series' at this one point, and the next section's average over all the warm carriers.

| Along | Rise (meV) | Mass (mₑ) |
| --- | --- | --- |
| [0 0 1] | 9.40 | 0.65 |
| [−1 0 0] | 2.90 | 2.1 |
| [0 1 0] | 0.60 | 10 |

The band at the electrons' edge, in eV from that edge, through k = (0, 0, 0):

| Distance (Å⁻¹) | Along [−1 0 0] | Along [0 −1 0] | Along [0 0 1] |
| --- | --- | --- | --- |
| −0.24 | 0.3663 | 0.0541 | 0.0256 |
| −0.22 | 0.3268 | 0.0489 | 0.0290 |
| −0.20 | 0.2848 | 0.0422 | 0.0309 |
| −0.18 | 0.2417 | 0.0351 | 0.0310 |
| −0.16 | 0.1987 | 0.0284 | 0.0293 |
| −0.14 | 0.1571 | 0.0224 | 0.0260 |
| −0.12 | 0.1184 | 0.0169 | 0.0215 |
| −0.10 | 0.0838 | 0.0120 | 0.0164 |
| −0.08 | 0.0543 | 0.0078 | 0.0113 |
| −0.06 | 0.0308 | 0.0044 | 0.0067 |
| −0.04 | 0.0137 | 0.0020 | 0.0031 |
| −0.02 | 0.0034 | 0.0005 | 0.0008 |
| 0.00 | 0.0000 | 0.0000 | 0.0000 |
| 0.02 | 0.0034 | 0.0005 | 0.0008 |
| 0.04 | 0.0137 | 0.0020 | 0.0031 |
| 0.06 | 0.0308 | 0.0044 | 0.0067 |
| 0.08 | 0.0543 | 0.0078 | 0.0113 |
| 0.10 | 0.0838 | 0.0120 | 0.0164 |
| 0.12 | 0.1184 | 0.0169 | 0.0215 |
| 0.14 | 0.1571 | 0.0224 | 0.0260 |
| 0.16 | 0.1987 | 0.0284 | 0.0293 |
| 0.18 | 0.2417 | 0.0351 | 0.0310 |
| 0.20 | 0.2848 | 0.0422 | 0.0309 |
| 0.22 | 0.3268 | 0.0489 | 0.0290 |
| 0.24 | 0.3663 | 0.0541 | 0.0256 |

Its rises and masses are found in the same way.

| Along | Rise (meV) | Mass (mₑ) |
| --- | --- | --- |
| [−1 0 0] | 13.70 | 0.44 |
| [0 −1 0] | 2.00 | 3.0 |
| [0 0 1] | 3.10 | 2.0 |

### Effective masses

The mass that counts for conduction averages over every valley and band that the carriers occupy. With one time τ between collisions, σ = ne²τ/m, so the calculated σ/τ and n give the tensor 1/m without any knowledge of τ.

For holes at 300 K, BoltzTraP2 returned these densities and conductivities, with σ/τ in 10¹⁶ S/(m s):

| Fermi level into the band (eV) | Holes per cm³ | xx | xy | xz | yy | yz | zz |
| --- | --- | --- | --- | --- | --- | --- | --- |
| −0.230 | 1.41×10¹⁶ | 0.0154 | 0.0000 | 0.0000 | 0.0005 | −0.0029 | 0.0420 |
| −0.210 | 3.05×10¹⁶ | 0.0333 | 0.0000 | 0.0000 | 0.0010 | −0.0062 | 0.0911 |
| −0.190 | 6.62×10¹⁶ | 0.0723 | 0.0000 | −0.0001 | 0.0023 | −0.0134 | 0.1974 |
| −0.170 | 1.43×10¹⁷ | 0.1566 | 0.0001 | −0.0002 | 0.0049 | −0.0291 | 0.4277 |
| −0.150 | 3.11×10¹⁷ | 0.3392 | 0.0002 | −0.0005 | 0.0106 | −0.0630 | 0.9263 |
| −0.130 | 6.72×10¹⁷ | 0.7341 | 0.0004 | −0.0011 | 0.0229 | −0.1364 | 2.0043 |
| −0.110 | 1.45×10¹⁸ | 1.5862 | 0.0009 | −0.0024 | 0.0494 | −0.2945 | 4.3281 |
| −0.090 | 3.13×10¹⁸ | 3.4146 | 0.0018 | −0.0051 | 0.1057 | −0.6329 | 9.3053 |
| −0.070 | 6.69×10¹⁸ | 7.2940 | 0.0040 | −0.0108 | 0.2234 | −1.3475 | 19.8224 |
| −0.050 | 1.41×10¹⁹ | 15.3346 | 0.0083 | −0.0224 | 0.4593 | −2.8132 | 41.4326 |
| −0.030 | 2.88×10¹⁹ | 31.2595 | 0.0171 | −0.0443 | 0.8970 | −5.6546 | 83.4672 |
| −0.010 | 5.62×10¹⁹ | 60.3713 | 0.0334 | −0.0805 | 1.6086 | −10.6334 | 157.5640 |

Between those rows, the 1.0×10¹⁷ holes per cm³ of a net doping of 10¹⁷ have this σ/τ, in the same unit:

```
    0.1092     0.0001    -0.0002
    0.0001     0.0034    -0.0203
   -0.0002    -0.0203     0.2984
```

Dividing by ne²/mₑ = 0.2818, also in that unit, gives 1/m in 1/mₑ:

```
    0.388     0.000    -0.001
    0.000     0.012    -0.072
   -0.001    -0.072     1.059
```

Its principal masses are 0.94 along [0 0 1], 2.6 along [1 0 0] and over 30 along [0 1 0]. The conductivity mass of grains side by side is their harmonic mean, 2.06 mₑ. The Fermi level lies 0.179 eV from the edge, inside the gap, where one parabolic band of free electrons would hold 2.44×10¹⁶ per cm³. The density-of-states mass is therefore (1.00×10¹⁷/2.44×10¹⁶)^(2/3) = 2.56 mₑ.

With four different tenths of the k-points left out of the fit, though never the two at the edges, the conductivity mass is 2.065, 2.047, 2.056 and 2.060. Its largest change, 0.010 mₑ, is taken as the error from the sampling.

For electrons at 300 K, BoltzTraP2 returned these densities and conductivities, with σ/τ in 10¹⁶ S/(m s):

| Fermi level into the band (eV) | Electrons per cm³ | xx | xy | xz | yy | yz | zz |
| --- | --- | --- | --- | --- | --- | --- | --- |
| −0.220 | 1.03×10¹⁶ | 0.0636 | 0.0001 | 0.0001 | 0.0052 | −0.0001 | 0.0040 |
| −0.200 | 2.22×10¹⁶ | 0.1378 | 0.0001 | 0.0001 | 0.0113 | −0.0002 | 0.0086 |
| −0.180 | 4.82×10¹⁶ | 0.2986 | 0.0003 | 0.0003 | 0.0244 | −0.0004 | 0.0187 |
| −0.160 | 1.04×10¹⁷ | 0.6469 | 0.0007 | 0.0007 | 0.0529 | −0.0008 | 0.0405 |
| −0.140 | 2.26×10¹⁷ | 1.4011 | 0.0014 | 0.0014 | 0.1145 | −0.0017 | 0.0876 |
| −0.120 | 4.90×10¹⁷ | 3.0317 | 0.0031 | 0.0031 | 0.2476 | −0.0037 | 0.1892 |
| −0.100 | 1.06×10¹⁸ | 6.5465 | 0.0066 | 0.0066 | 0.5337 | −0.0080 | 0.4071 |
| −0.080 | 2.27×10¹⁸ | 14.0749 | 0.0142 | 0.0142 | 1.1438 | −0.0173 | 0.8690 |
| −0.060 | 4.84×10¹⁸ | 29.9864 | 0.0302 | 0.0302 | 2.4198 | −0.0371 | 1.8236 |
| −0.040 | 1.01×10¹⁹ | 62.7278 | 0.0627 | 0.0633 | 4.9893 | −0.0784 | 3.6982 |
| −0.020 | 2.05×10¹⁹ | 126.8150 | 0.1250 | 0.1282 | 9.8017 | −0.1616 | 7.0389 |
| 0.000 | 3.93×10¹⁹ | 242.2970 | 0.2325 | 0.2458 | 17.7636 | −0.3161 | 12.0850 |
| +0.020 | 6.95×10¹⁹ | 427.6790 | 0.3924 | 0.4359 | 28.7179 | −0.5662 | 18.0624 |

Between those rows, the 1.0×10¹⁷ electrons per cm³ of a net doping of 10¹⁷ have this σ/τ, in the same unit:

```
    0.6193     0.0006     0.0006
    0.0006     0.0506    -0.0008
    0.0006    -0.0008     0.0387
```

Dividing by ne²/mₑ = 0.2818, also in that unit, gives 1/m in 1/mₑ:

```
    2.198     0.002     0.002
    0.002     0.180    -0.003
    0.002    -0.003     0.137
```

Its principal masses are 0.46 along [1 0 0], 5.6 along [0 1 0] and 7.3 along [0 0 1]. The conductivity mass of grains side by side is their harmonic mean, 1.19 mₑ. The Fermi level lies 0.161 eV from the edge, inside the gap, where one parabolic band of free electrons would hold 4.93×10¹⁶ per cm³. The density-of-states mass is therefore (1.00×10¹⁷/4.93×10¹⁶)^(2/3) = 1.60 mₑ.

With four different tenths of the k-points left out of the fit, though never the two at the edges, the conductivity mass is 1.193, 1.192, 1.193 and 1.193. Its largest change, 4.8×10⁻⁴ mₑ, is taken as the error from the sampling. BoltzTraP2's four fits and sums, for both carriers, took 63 s on 4 CPUs (AMD EPYC).

Hotter carriers reach further from the edge, where a band is no longer a parabola and other valleys begin:

| Carriers | T (K) | Lightest | Middle | Heaviest | Conductivity mass | Density-of-states mass |
| --- | --- | --- | --- | --- | --- | --- |
| holes | 300 | 0.940 | 2.58 | over 30 | 2.06 | 2.56 |
| holes | 600 | 1.86 | 3.72 | over 30 | 3.69 | 2.55 |
| holes | 900 | 3.65 | 5.57 | over 30 | 6.52 | 2.79 |
| electrons | 300 | 0.455 | 5.56 | 7.28 | 1.19 | 1.60 |
| electrons | 600 | 0.476 | 9.20 | 15.3 | 1.32 | 1.54 |
| electrons | 900 | 0.516 | 13.3 | 24.0 | 1.46 | 1.48 |

### The undoped crystal

A band holds carriers as N = 2(m kT/2πħ²)^(3/2) levels at its edge would, with m the density-of-states mass above. Heat then excites nᵢ = √(N_c N_v) exp(−E_g/2kT) of each kind. The gap is 3.469 eV, as these bands have it, with no hybrid's correction, which may make nᵢ too high, and is kept at its value for atoms at rest.

| T (K) | N_c (per cm³) | N_v (per cm³) | E_g/2kT | nᵢ (per cm³) | Fermi level above the valence top (eV) |
| --- | --- | --- | --- | --- | --- |
| 300 | 5.09×10¹⁹ | 1.03×10²⁰ | 67.10 | 5.23×10⁻¹⁰ | 1.744 |
| 600 | 1.36×10²⁰ | 2.88×10²⁰ | 33.55 | 5.31×10⁵ | 1.754 |
| 900 | 2.35×10²⁰ | 6.07×10²⁰ | 22.37 | 7.29×10¹⁰ | 1.772 |

### The Hall effect

With one kind of carrier alone, a Hall measurement gives n/r in place of the carriers' density n. With one time between collisions, the factor r is 1 for a single parabolic band, and departs from it where bands are warped or where light and heavy carriers conduct together. The sums were taken on a mesh of 125×45×33. For each carrier, S is the sum of v²(−∂f/∂E) along an axis, in 1/mₑ, and A is that of the slopes times the band's curvature in the plane of two axes, in 1/mₑ². For a field along axis 3, r₃ = A₁₂/(S₁S₂), and likewise for the others. None is given where the carriers would have to move along an axis with a mass over 3, since they would hop. A time that changes with energy would raise r. The fit and these sums took 19 s on 16 CPUs (AMD EPYC).

For holes, axes 1, 2 and 3 lie along [0 0 1], [−1 0 0] and [0 1 0].

| T (K) | Per cm³ | S₁ | S₂ | S₃ | A₂₃ | A₁₃ | A₁₂ | r₃ |
| --- | --- | --- | --- | --- | --- | --- | --- | --- |
| 300 | 10¹⁷ | 1.064 | 0.3875 | 0.007175 | 0.003321 | 0.007706 | 0.4336 | 1.05 |
| 300 | 10¹⁹ | 1.053 | 0.3865 | 0.006852 | 0.003164 | 0.007186 | 0.4289 | 1.05 |
| 300 | 10²⁰ | 0.9467 | 0.3753 | 0.004735 | 0.002080 | 0.003707 | 0.3831 | 1.08 |
| 600 | 10¹⁷ | 0.5388 | 0.2689 | 0.005067 | 0.001213 | 0.001943 | 0.2094 | 1.44 |
| 600 | 10¹⁹ | 0.5324 | 0.2674 | 0.005042 | 0.001188 | 0.001874 | 0.2066 | 1.45 |
| 600 | 10²⁰ | 0.4762 | 0.2542 | 0.004890 | 9.903×10⁻⁴ | 0.001357 | 0.1826 | 1.51 |
| 900 | 10¹⁷ | 0.2738 | 0.1795 | 0.006836 | 7.538×10⁻⁴ | 7.648×10⁻⁴ | 0.09893 | 2.01 |
| 900 | 10¹⁹ | 0.2714 | 0.1787 | 0.006845 | 7.484×10⁻⁴ | 7.512×10⁻⁴ | 0.09791 | 2.02 |
| 900 | 10²⁰ | 0.2505 | 0.1722 | 0.006930 | 7.045×10⁻⁴ | 6.428×10⁻⁴ | 0.08913 | 2.07 |

### Limits

A mass's error bar is its largest change when a tenth of the k-points is left out of the fit. That covers the sampling alone, and not the functional or the model. Along [0 1 0] the holes' mass is over 3, so their motion that way would be by hopping, and band transport's values along it aren't to be believed. Along [0 1 0] and [0 0 1] the electrons' mass is over 3, so their motion that way would be by hopping, and band transport's values along it aren't to be believed. Spin–orbit coupling is left out of S70, though heavy elements make up much of a band edge in the run that relaxed the cell, so that side's mass is uncertain. The 4f electrons are held in the core, so their levels and moments, which may trap or scatter carriers, are left out. No Boltzmann mobility is given. It would need the static permittivity and the elastic constants of this cell from DFT. Whether the crystal can be doped is a question for its defects.

